# Simulated properties of KRbTlP3O9, polymorph F1 (part 1 of 7)

The nominal charges in KRbTlP3O9 are K +1, Rb +1, Tl +1, P +5 and O -2. A structure search gave the polymorphs and their orderings their names. “The learned potential” is the interatomic potential of that search. PET-MAD and PET-OMat are open learned potentials, and are named wherever they're used. These logs supplement a report on the compound, whose other calculations supply the inputs that aren't derived here.

F1-1250, an ordering of polymorph F1, as relaxed in r²SCAN+rVV10 with no U, in fractional coordinates:
P1; a 7.574, b 10.395, c 11.915, α 85.5, β 84.4, γ 87.1
K 0.941 0.285 0.094
Rb 0.736 0.044 0.910
K 0.140 0.141 0.408
Rb 0.609 0.619 0.085
K 0.198 0.525 0.590
Rb 0.798 0.471 0.409
Rb 0.263 0.951 0.091
K 0.864 0.857 0.587
Tl 0.536 0.188 0.591
Tl 0.403 0.372 0.910
Tl 0.071 0.702 0.904
Tl 0.459 0.809 0.411
P 0.276 0.898 0.677
P 0.459 0.223 0.184
P 0.379 0.438 0.324
P 0.214 0.111 0.822
P 0.959 0.225 0.672
P 0.122 0.557 0.178
P 0.045 0.769 0.327
P 0.880 0.435 0.817
P 0.614 0.562 0.678
P 0.782 0.884 0.183
P 0.724 0.101 0.323
P 0.547 0.781 0.815
O 0.477 0.871 0.710
O 0.488 0.365 0.222
O 0.183 0.462 0.283
O 0.180 0.968 0.785
O 0.875 0.099 0.669
O 0.267 0.202 0.182
O 0.819 0.222 0.320
O 0.408 0.127 0.823
O 0.286 0.990 0.575
O 0.585 0.206 0.081
O 0.359 0.350 0.429
O 0.092 0.131 0.926
O 0.154 0.203 0.716
O 0.148 0.698 0.221
O 0.846 0.791 0.288
O 0.848 0.295 0.775
O 0.518 0.441 0.678
O 0.932 0.534 0.173
O 0.467 0.563 0.324
O 0.074 0.457 0.814
O 0.980 0.315 0.569
O 0.250 0.545 0.077
O 0.032 0.680 0.430
O 0.763 0.447 0.924
O 0.811 0.532 0.716
O 0.818 0.026 0.217
O 0.523 0.130 0.289
O 0.514 0.637 0.782
O 0.185 0.774 0.676
O 0.588 0.867 0.185
O 0.128 0.896 0.327
O 0.741 0.800 0.809
O 0.636 0.652 0.575
O 0.900 0.863 0.078
O 0.710 0.011 0.427
O 0.431 0.801 0.920
Rb has 7 O at 2.82–3.15 Å; K has 7 O at 2.71–3.16 Å; Tl has 7 O at 2.80–3.15 Å; P has 4 O at 1.48–1.62 Å.
By those neighbours, the Rb polyhedra share edges with one another and form isolated groups; the K polyhedra share edges with one another and form isolated groups; the Tl polyhedra share edges with one another and form isolated groups; the P polyhedra share corners with one another and form chains. All the bonds between cations and anions together form a three-dimensional network.

A calculation below may use another cell or other axes, or relax the structure again.

## Charges and bonding of KRbTlP3O9 in polymorph F1

Values are weighted means over 3 orderings of this polymorph, ordering F1-1250 (P1) (39%), ordering F1-287 (P1) (36%) and ordering F1-2576 (P1) (14%), which together stand for 89% of its weight at 300 K. Each one's share includes the orderings that it stands for, which have no DFT of their own.

Bader's analysis divides space at the surfaces across which the electron density has no gradient, so that each nucleus has a basin. The basins were found in the density of all electrons, rebuilt from the projector-augmented waves, with the weights of Yu and Trinkle in critic2. The smooth valence density was then added up in them, since a grid can't resolve the cusps at the nuclei.

### Ordering F1-1250 (P1)

The cell has 60 atoms, and these vectors in Å, which fix the axes x, y and z and all fractional coordinates: a₁ = (7.5744, -0.0340, 0.0064); a₂ = (0.5811, 10.3789, 0.0468); a₃ = (1.1488, 0.8121, 11.8316). The density is that of r²SCAN+rVV10 in VASP at 600 eV, on a 3×2×2 mesh of k-points, and is tabulated on a grid of 120×150×180 points.

```
       N       E                     dE             d eps       ncg     rms          rms(c)
DAV:   1    -0.760106452043E+03   -0.76011E+03   -0.13337E+01  6568   0.221E+01    0.321E+01
DAV:   2    -0.760109035835E+03   -0.25838E-02   -0.20111E+00  7256   0.656E+00    0.232E+01
DAV:   3    -0.760108408899E+03    0.62694E-03   -0.12000E+00  7856   0.777E+00    0.186E+01
DAV:   4    -0.760034187108E+03    0.74222E-01   -0.41817E-01  7048   0.444E+00    0.172E+00
DAV:   5    -0.760039016347E+03   -0.48292E-02   -0.13254E-01  8080   0.114E+00    0.346E+00
DAV:   6    -0.760038481390E+03    0.53496E-03   -0.16113E-02  8144   0.760E-01    0.930E-01
DAV:   7    -0.760038374407E+03    0.10698E-03   -0.93523E-03  8136   0.469E-01    0.138E+00
DAV:   8    -0.760036162000E+03    0.22124E-02   -0.34852E-03  8024   0.373E-01    0.162E+00
DAV:   9    -0.760035687628E+03    0.47437E-03   -0.29373E-03  8128   0.255E-01    0.783E-01
DAV:  10    -0.760035659057E+03    0.28571E-04   -0.52809E-04  7480   0.896E-02    0.986E-02
DAV:  11    -0.760035611859E+03    0.47198E-04   -0.14083E-04  5952   0.664E-02    0.984E-02
DAV:  12    -0.760035547988E+03    0.63871E-04   -0.10367E-04  4384   0.828E-02    0.421E-01
DAV:  13    -0.760035525318E+03    0.22670E-04   -0.16926E-04  5832   0.532E-02    0.282E-01
DAV:  14    -0.760035521712E+03    0.36063E-05   -0.23958E-05  3144   0.374E-02
   1 F= -.76003552E+03 E0= -.76003552E+03  d E =-.624608E-11
```

This is critic2's table, with the atoms in order of atomic number. Volumes are in bohr³, each of 0.14818 Å³. The last column has the valence electrons in each basin, and the columns cp, ncp and mult, which label the sites, aren't used. Nor are Pop and Lap, the sums of the whole density and its Laplacian, which the cusps spoil.

```
* Integrated atomic properties
# Integrable properties 1 to 4
# Id   cp   ncp   Name  Z   mult     Volume            Pop             Lap          electrons
  1    1    1      O    8   --   9.60807038E+01  9.56265467E+00  9.43788016E-01  7.56912178E+00
  2    2    2      O    8   --   9.69039451E+01  9.57901113E+00 -1.49832219E-01  7.56603284E+00
  3    3    3      O    8   --   9.72627640E+01  9.64691626E+00  2.84643315E-02  7.56964667E+00
  4    4    4      O    8   --   9.40404294E+01  9.55358024E+00  6.73254721E-02  7.56413903E+00
  5    5    5      O    8   --   1.20055223E+02  9.53521332E+00  8.67103175E-03  7.50675038E+00
  6    6    6      O    8   --   1.24184537E+02  9.53512855E+00 -6.27424839E-01  7.51697234E+00
  7    7    7      O    8   --   1.22966283E+02  9.48244227E+00 -2.79883591E-01  7.51341720E+00
  8    8    8      O    8   --   1.14707225E+02  9.65743183E+00  1.73267948E-02  7.50159752E+00
  9    9    9      O    8   --   1.15243996E+02  9.45588423E+00 -3.30736777E-03  7.49769106E+00
  10   10   10     O    8   --   1.19882997E+02  9.52864068E+00  4.78279965E-01  7.50604728E+00
  11   11   11     O    8   --   1.19322374E+02  9.50806903E+00 -6.88862422E-02  7.50614629E+00
  12   12   12     O    8   --   1.21156837E+02  9.48727597E+00  9.10871211E-02  7.51080535E+00
  13   13   13     O    8   --   9.29392015E+01  9.54882674E+00 -2.15811457E-03  7.56950956E+00
  14   14   14     O    8   --   9.42820478E+01  9.59396302E+00 -2.64697737E-01  7.56606307E+00
  15   15   15     O    8   --   9.51973558E+01  9.54338369E+00  1.75106990E-01  7.56925481E+00
  16   16   16     O    8   --   9.43679481E+01  9.54968884E+00 -2.66895644E-01  7.56667869E+00
  17   17   17     O    8   --   1.18343767E+02  9.60494859E+00 -4.81250657E-01  7.50186814E+00
  18   18   18     O    8   --   1.21663944E+02  9.60026221E+00  1.67326532E-02  7.51614590E+00
  19   19   19     O    8   --   1.18432793E+02  9.48663323E+00 -3.29985116E-02  7.51047807E+00
  20   20   20     O    8   --   1.16653647E+02  9.47468436E+00 -4.52824269E-01  7.50393683E+00
  21   21   21     O    8   --   1.20498275E+02  9.47744931E+00 -3.63652661E-03  7.50880662E+00
  22   22   22     O    8   --   1.16245634E+02  9.56544265E+00 -2.25993385E-01  7.50339266E+00
  23   23   23     O    8   --   1.20744599E+02  9.52616017E+00 -2.06637871E-01  7.50974910E+00
  24   24   24     O    8   --   1.19761940E+02  9.51631350E+00  5.03690373E-01  7.50381727E+00
  25   25   25     O    8   --   9.88098321E+01  9.61558909E+00  8.67389176E-02  7.56994226E+00
  26   26   26     O    8   --   9.70743939E+01  9.68986731E+00 -3.24770352E-01  7.56589415E+00
  27   27   27     O    8   --   9.67899322E+01  9.56744069E+00  3.83524977E-01  7.56836344E+00
  28   28   28     O    8   --   9.50154224E+01  9.54393926E+00 -4.56035673E-01  7.56729064E+00
  29   29   29     O    8   --   1.20835907E+02  9.53545408E+00  1.66050676E-01  7.50235980E+00
  30   30   30     O    8   --   1.18281773E+02  9.50887810E+00 -8.20129442E-02  7.50748437E+00
  31   31   31     O    8   --   1.19540854E+02  9.49152342E+00 -2.15358611E-02  7.50757012E+00
  32   32   32     O    8   --   1.20261197E+02  9.55318993E+00 -5.49724676E-01  7.51148759E+00
  33   33   33     O    8   --   1.18188714E+02  9.48281781E+00  1.01080177E-01  7.50503022E+00
  34   34   34     O    8   --   1.18691096E+02  9.51728070E+00  2.42211822E-01  7.50901996E+00
  35   35   35     O    8   --   1.16222354E+02  9.51817250E+00  6.61050284E-02  7.49977066E+00
  36   36   36     O    8   --   1.18095394E+02  9.51622329E+00 -4.99168730E-01  7.50607838E+00
  37   37   37     P    15  --   2.12187010E+01  1.14356971E+01 -2.47527827E-01  1.29390702E+00
  38   38   38     P    15  --   2.16468715E+01  1.11958882E+01  4.94574895E-01  1.29876458E+00
  39   39   39     P    15  --   2.13264471E+01  1.09581491E+01  2.08648003E-01  1.29478465E+00
  40   40   40     P    15  --   2.12876955E+01  1.10161246E+01  3.86026235E-01  1.29375607E+00
  41   41   41     P    15  --   2.12045928E+01  1.16419047E+01  2.56295717E-01  1.29330148E+00
  42   42   42     P    15  --   2.16031726E+01  1.10632716E+01  2.79318482E-02  1.29717505E+00
  43   43   43     P    15  --   2.11601826E+01  1.09646362E+01  4.13556322E-02  1.29233994E+00
  44   44   44     P    15  --   2.15860070E+01  1.11139186E+01  7.44366615E-01  1.29599526E+00
  45   45   45     P    15  --   2.14152060E+01  1.10811795E+01 -1.46525734E-01  1.29461936E+00
  46   46   46     P    15  --   2.14995226E+01  1.10948822E+01 -2.86280215E-02  1.29830136E+00
  47   47   47     P    15  --   2.12496569E+01  1.24978470E+01 -9.23572941E-02  1.29377879E+00
  48   48   48     P    15  --   2.16022967E+01  1.11372271E+01  9.35878121E-01  1.29847577E+00
  49   49   49     K    19  --   1.39205247E+02  1.94474637E+01 -2.19984615E-01  8.10474384E+00
  50   50   50     K    19  --   1.35127018E+02  1.78707585E+01  6.43688864E-02  8.10846251E+00
  51   51   51     K    19  --   1.36398415E+02  1.80797323E+01 -4.08058050E-02  8.10674685E+00
  52   52   52     K    19  --   1.34471111E+02  1.74486726E+01 -7.48217608E-02  8.10913381E+00
  53   53   53     Rb   37  --   1.71650269E+02  3.45726833E+01  8.08808067E-02  8.10486752E+00
  54   54   54     Rb   37  --   1.70053686E+02  3.59424760E+01  4.06606669E-01  8.10718177E+00
  55   55   55     Rb   37  --   1.69705716E+02  3.46178723E+01 -5.11744318E-02  8.10810434E+00
  56   56   56     Rb   37  --   1.72113449E+02  3.45071720E+01  1.64110328E-01  8.10505585E+00
  57   57   57     Tl   81  --   1.95644872E+02  7.55802271E+01 -9.03174685E-02  1.41537367E+01
  58   58   58     Tl   81  --   1.95781901E+02  7.85363322E+01 -4.24734824E-01  1.41574144E+01
  59   59   59     Tl   81  --   1.96642448E+02  7.58435036E+01  5.89448882E-02  1.41544034E+01
  60   60   60     Tl   81  --   1.93624578E+02  8.15728235E+01 -8.29619996E-01  1.41565895E+01
------------------------------------------------------------------------------------------------
  Sum                            6.27596440E+03  1.00278082E+03 -4.61808369E-12  4.08000000E+02
```

critic2 took 11.7 s, reading the grids included, with 16 threads (AMD EPYC).

The basins hold 408.000 of the cell's 408 valence electrons, and fill 930.00 of its 930.00 Å³. An atom's charge is the valence count that the calculation gives it, less the electrons N in its basin. Its radius is that of a sphere of the basin's volume.

| Site | Atoms | Fractional position | Valence | N | Charge (e) | Volume (Å³) | Radius (Å) |
| --- | --- | --- | --- | --- | --- | --- | --- |
| K1 | 1 | 0.941 0.285 0.094 | 9 | 8.105 | +0.895 | 20.63 | 1.70 |
| Rb1 | 1 | 0.736 0.044 0.910 | 9 | 8.105 | +0.895 | 25.44 | 1.82 |
| K2 | 1 | 0.140 0.141 0.408 | 9 | 8.108 | +0.892 | 20.02 | 1.68 |
| Rb2 | 1 | 0.609 0.619 0.085 | 9 | 8.107 | +0.893 | 25.20 | 1.82 |
| K3 | 1 | 0.198 0.525 0.590 | 9 | 8.107 | +0.893 | 20.21 | 1.69 |
| Rb3 | 1 | 0.798 0.471 0.409 | 9 | 8.108 | +0.892 | 25.15 | 1.82 |
| Rb4 | 1 | 0.263 0.951 0.091 | 9 | 8.105 | +0.895 | 25.50 | 1.83 |
| K4 | 1 | 0.864 0.857 0.587 | 9 | 8.109 | +0.891 | 19.93 | 1.68 |
| Tl1 | 1 | 0.536 0.188 0.591 | 15 | 14.154 | +0.846 | 28.99 | 1.91 |
| Tl2 | 1 | 0.403 0.372 0.910 | 15 | 14.157 | +0.843 | 29.01 | 1.91 |
| Tl3 | 1 | 0.071 0.702 0.904 | 15 | 14.154 | +0.846 | 29.14 | 1.91 |
| Tl4 | 1 | 0.459 0.809 0.411 | 15 | 14.157 | +0.843 | 28.69 | 1.90 |
| P1 | 1 | 0.276 0.898 0.677 | 5 | 1.294 | +3.706 | 3.14 | 0.91 |
| P2 | 1 | 0.459 0.223 0.184 | 5 | 1.299 | +3.701 | 3.21 | 0.91 |
| P3 | 1 | 0.379 0.438 0.324 | 5 | 1.295 | +3.705 | 3.16 | 0.91 |
| P4 | 1 | 0.214 0.111 0.822 | 5 | 1.294 | +3.706 | 3.15 | 0.91 |
| P5 | 1 | 0.959 0.225 0.672 | 5 | 1.293 | +3.707 | 3.14 | 0.91 |
| P6 | 1 | 0.122 0.557 0.178 | 5 | 1.297 | +3.703 | 3.20 | 0.91 |
| P7 | 1 | 0.045 0.769 0.327 | 5 | 1.292 | +3.708 | 3.14 | 0.91 |
| P8 | 1 | 0.880 0.435 0.817 | 5 | 1.296 | +3.704 | 3.20 | 0.91 |
| P9 | 1 | 0.614 0.562 0.678 | 5 | 1.295 | +3.705 | 3.17 | 0.91 |
| P10 | 1 | 0.782 0.884 0.183 | 5 | 1.298 | +3.702 | 3.19 | 0.91 |
| P11 | 1 | 0.724 0.101 0.323 | 5 | 1.294 | +3.706 | 3.15 | 0.91 |
| P12 | 1 | 0.547 0.781 0.815 | 5 | 1.298 | +3.702 | 3.20 | 0.91 |
| O1 | 1 | 0.477 0.871 0.710 | 6 | 7.569 | -1.569 | 14.24 | 1.50 |
| O2 | 1 | 0.488 0.365 0.222 | 6 | 7.566 | -1.566 | 14.36 | 1.51 |
| O3 | 1 | 0.183 0.462 0.283 | 6 | 7.570 | -1.570 | 14.41 | 1.51 |
| O4 | 1 | 0.180 0.968 0.785 | 6 | 7.564 | -1.564 | 13.94 | 1.49 |
| O5 | 1 | 0.875 0.099 0.669 | 6 | 7.507 | -1.507 | 17.79 | 1.62 |
| O6 | 1 | 0.267 0.202 0.182 | 6 | 7.517 | -1.517 | 18.40 | 1.64 |
| O7 | 1 | 0.819 0.222 0.320 | 6 | 7.513 | -1.513 | 18.22 | 1.63 |
| O8 | 1 | 0.408 0.127 0.823 | 6 | 7.502 | -1.502 | 17.00 | 1.60 |
| O9 | 1 | 0.286 0.990 0.575 | 6 | 7.498 | -1.498 | 17.08 | 1.60 |
| O10 | 1 | 0.585 0.206 0.081 | 6 | 7.506 | -1.506 | 17.76 | 1.62 |
| O11 | 1 | 0.359 0.350 0.429 | 6 | 7.506 | -1.506 | 17.68 | 1.62 |
| O12 | 1 | 0.092 0.131 0.926 | 6 | 7.511 | -1.511 | 17.95 | 1.62 |
| O13 | 1 | 0.154 0.203 0.716 | 6 | 7.569 | -1.569 | 13.77 | 1.49 |
| O14 | 1 | 0.148 0.698 0.221 | 6 | 7.566 | -1.566 | 13.97 | 1.49 |
| O15 | 1 | 0.846 0.791 0.288 | 6 | 7.569 | -1.569 | 14.11 | 1.50 |
| O16 | 1 | 0.848 0.295 0.775 | 6 | 7.567 | -1.567 | 13.98 | 1.49 |
| O17 | 1 | 0.518 0.441 0.678 | 6 | 7.502 | -1.502 | 17.54 | 1.61 |
| O18 | 1 | 0.932 0.534 0.173 | 6 | 7.516 | -1.516 | 18.03 | 1.63 |
| O19 | 1 | 0.467 0.563 0.324 | 6 | 7.511 | -1.511 | 17.55 | 1.61 |
| O20 | 1 | 0.074 0.457 0.814 | 6 | 7.504 | -1.504 | 17.29 | 1.60 |
| O21 | 1 | 0.980 0.315 0.569 | 6 | 7.509 | -1.509 | 17.86 | 1.62 |
| O22 | 1 | 0.250 0.545 0.077 | 6 | 7.503 | -1.503 | 17.23 | 1.60 |
| O23 | 1 | 0.032 0.680 0.430 | 6 | 7.510 | -1.510 | 17.89 | 1.62 |
| O24 | 1 | 0.763 0.447 0.924 | 6 | 7.504 | -1.504 | 17.75 | 1.62 |
| O25 | 1 | 0.811 0.532 0.716 | 6 | 7.570 | -1.570 | 14.64 | 1.52 |
| O26 | 1 | 0.818 0.026 0.217 | 6 | 7.566 | -1.566 | 14.38 | 1.51 |
| O27 | 1 | 0.523 0.130 0.289 | 6 | 7.568 | -1.568 | 14.34 | 1.51 |
| O28 | 1 | 0.514 0.637 0.782 | 6 | 7.567 | -1.567 | 14.08 | 1.50 |
| O29 | 1 | 0.185 0.774 0.676 | 6 | 7.502 | -1.502 | 17.91 | 1.62 |
| O30 | 1 | 0.588 0.867 0.185 | 6 | 7.508 | -1.508 | 17.53 | 1.61 |
| O31 | 1 | 0.128 0.896 0.327 | 6 | 7.508 | -1.508 | 17.71 | 1.62 |
| O32 | 1 | 0.741 0.800 0.809 | 6 | 7.511 | -1.511 | 17.82 | 1.62 |
| O33 | 1 | 0.636 0.652 0.575 | 6 | 7.505 | -1.505 | 17.51 | 1.61 |
| O34 | 1 | 0.900 0.863 0.078 | 6 | 7.509 | -1.509 | 17.59 | 1.61 |
| O35 | 1 | 0.710 0.011 0.427 | 6 | 7.500 | -1.500 | 17.22 | 1.60 |
| O36 | 1 | 0.431 0.801 0.920 | 6 | 7.506 | -1.506 | 17.50 | 1.61 |

For an error bar the charges were found again in r²SCAN with lighter settings: 500 eV, a 2×1×1 mesh, a grid of 90×128×144 points and no rVV10.

```
* Integrated atomic properties
# Integrable properties 1 to 4
# Id   cp   ncp   Name  Z   mult     Volume            Pop             Lap          electrons
  1    1    1      O    8   --   9.57779320E+01  9.55901096E+00  5.01209437E-01  7.55989287E+00
  2    2    2      O    8   --   9.74564454E+01  9.72833943E+00 -3.44330497E-01  7.56606019E+00
  3    3    3      O    8   --   9.68635556E+01  9.52415090E+00  2.98099718E-01  7.56133643E+00
  4    4    4      O    8   --   9.46223334E+01  9.72642546E+00  3.04310491E-01  7.56402738E+00
  5    5    5      O    8   --   1.19937149E+02  9.47493712E+00  5.70780168E-02  7.49902198E+00
  6    6    6      O    8   --   1.23797699E+02  9.68829846E+00 -6.62164334E-02  7.50832288E+00
  7    7    7      O    8   --   1.22820785E+02  9.48606703E+00  1.97991457E-01  7.50669694E+00
  8    8    8      O    8   --   1.14360698E+02  9.42465759E+00  8.45465455E-01  7.49459403E+00
  9    9    9      O    8   --   1.15330215E+02  9.51285449E+00 -6.49320919E-01  7.48995206E+00
  10   10   10     O    8   --   1.19657063E+02  9.42112119E+00 -4.69134535E-02  7.49921597E+00
  11   11   11     O    8   --   1.19335102E+02  9.51209517E+00 -4.47250977E-01  7.49846975E+00
  12   12   12     O    8   --   1.20923232E+02  9.46634035E+00  8.72026203E-02  7.50278164E+00
  13   13   13     O    8   --   9.25311013E+01  9.79222985E+00  5.39507718E-01  7.56028620E+00
  14   14   14     O    8   --   9.48526232E+01  9.52884996E+00  1.27262125E-01  7.56599662E+00
  15   15   15     O    8   --   9.47762253E+01  9.53417275E+00  2.17597835E-01  7.56022554E+00
  16   16   16     O    8   --   9.49072730E+01  9.51176526E+00  2.49140316E-01  7.56602496E+00
  17   17   17     O    8   --   1.18301502E+02  9.40599727E+00 -9.03578058E-01  7.49447153E+00
  18   18   18     O    8   --   1.21283843E+02  9.59454197E+00 -7.92571215E-01  7.50941570E+00
  19   19   19     O    8   --   1.18557632E+02  9.61524834E+00  9.66762659E-01  7.50345007E+00
  20   20   20     O    8   --   1.16195502E+02  9.43142708E+00 -8.15421105E-01  7.49568453E+00
  21   21   21     O    8   --   1.20445878E+02  9.50730233E+00  4.80849868E-02  7.50050809E+00
  22   22   22     O    8   --   1.15864177E+02  9.48888375E+00 -1.71704309E-01  7.49515516E+00
  23   23   23     O    8   --   1.20697503E+02  9.90674872E+00 -3.25927460E-01  7.50184902E+00
  24   24   24     O    8   --   1.19387053E+02  9.55872055E+00 -5.53595552E-01  7.49505903E+00
  25   25   25     O    8   --   9.83811454E+01  9.79064522E+00  3.05984994E-01  7.56121734E+00
  26   26   26     O    8   --   9.76268407E+01  9.51444215E+00  4.22513617E-01  7.56637946E+00
  27   27   27     O    8   --   9.65256982E+01  9.52489850E+00  1.97400147E+00  7.56049212E+00
  28   28   28     O    8   --   9.56121967E+01  9.50660670E+00  5.11556827E-01  7.56699371E+00
  29   29   29     O    8   --   1.20686282E+02  9.47389832E+00  1.89021560E-01  7.49460589E+00
  30   30   30     O    8   --   1.17801715E+02  9.55281913E+00 -4.95966601E-01  7.49924715E+00
  31   31   31     O    8   --   1.19444309E+02  9.45554011E+00  1.89453657E-01  7.50072262E+00
  32   32   32     O    8   --   1.19732143E+02  9.40960781E+00 -6.12732044E-01  7.50327951E+00
  33   33   33     O    8   --   1.18180503E+02  9.46918450E+00 -3.79505003E-02  7.49650573E+00
  34   34   34     O    8   --   1.18516996E+02  9.51012987E+00 -1.79721591E-02  7.50160829E+00
  35   35   35     O    8   --   1.16312092E+02  9.43037335E+00 -1.93879738E-01  7.49269582E+00
  36   36   36     O    8   --   1.17867882E+02  9.42089503E+00 -6.22199982E-02  7.49787373E+00
  37   37   37     P    15  --   2.17298996E+01  1.10747164E+01  4.87468023E-03  1.31983069E+00
  38   38   38     P    15  --   2.17668816E+01  1.05677069E+01  4.42999333E-01  1.31568101E+00
  39   39   39     P    15  --   2.18014797E+01  1.17662072E+01 -3.80411252E-01  1.32046823E+00
  40   40   40     P    15  --   2.14174623E+01  1.10117808E+01  2.05895034E-02  1.30921300E+00
  41   41   41     P    15  --   2.16922889E+01  1.10968802E+01 -8.02814802E-01  1.31950703E+00
  42   42   42     P    15  --   2.16922238E+01  1.11940814E+01  6.23594654E-01  1.31214610E+00
  43   43   43     P    15  --   2.16422239E+01  1.13520146E+01 -2.54120073E-01  1.31827057E+00
  44   44   44     P    15  --   2.17120964E+01  1.10131406E+01  7.80519898E-01  1.31182920E+00
  45   45   45     P    15  --   2.18971392E+01  1.12894061E+01 -8.94380524E-01  1.32000469E+00
  46   46   46     P    15  --   2.16352518E+01  1.09222171E+01 -5.58084275E-02  1.31501793E+00
  47   47   47     P    15  --   2.17204324E+01  1.10715109E+01 -3.46864253E-02  1.31843241E+00
  48   48   48     P    15  --   2.17242161E+01  1.12115980E+01 -1.93984997E-01  1.31440757E+00
  49   49   49     K    19  --   1.39255137E+02  1.70061964E+01  3.46857604E-02  8.10389632E+00
  50   50   50     K    19  --   1.35207908E+02  1.74433205E+01  1.37264795E-01  8.10814556E+00
  51   51   51     K    19  --   1.36619376E+02  1.92745601E+01  5.01412942E-02  8.10609302E+00
  52   52   52     K    19  --   1.34506547E+02  1.72016932E+01  1.75076768E-01  8.10829454E+00
  53   53   53     Rb   37  --   1.71693587E+02  3.46521530E+01 -1.55759677E-01  8.10411542E+00
  54   54   54     Rb   37  --   1.70084901E+02  3.53118700E+01  5.05778938E-01  8.10660565E+00
  55   55   55     Rb   37  --   1.69750633E+02  3.63960703E+01 -4.53978401E-01  8.10773041E+00
  56   56   56     Rb   37  --   1.72189099E+02  3.48597220E+01 -1.47109784E-01  8.10476752E+00
  57   57   57     Tl   81  --   1.95306257E+02  8.91892687E+01 -4.74228450E-01  1.41514633E+01
  58   58   58     Tl   81  --   1.95713883E+02  7.58252259E+01 -3.88917936E-01  1.41564011E+01
  59   59   59     Tl   81  --   1.96547251E+02  7.51681816E+01  2.81463889E-01  1.41530472E+01
  60   60   60     Tl   81  --   1.93287898E+02  7.36462712E+01 -3.15482709E-01  1.41545124E+01
------------------------------------------------------------------------------------------------
  Sum                            6.27596440E+03  1.00300502E+03 -5.17474952E-13  4.08000001E+02
```

critic2 took 6.9 s, reading the grids included, with 16 threads (AMD EPYC).

Then they were found with those settings in the hybrid HSE06.

```
       N       E                     dE             d eps       ncg     rms          rms(c)
DAV:   1    -0.501421663494E+03   -0.50142E+03   -0.52744E+00  1112   0.843E+00    0.701E+00
DAV:   2    -0.501481682093E+03   -0.60019E-01   -0.50787E-01  1616   0.300E+00    0.828E+00
DAV:   3    -0.501481062356E+03    0.61974E-03   -0.74889E-02  1616   0.103E+00    0.715E+00
DAV:   4    -0.501479876137E+03    0.11862E-02   -0.17068E-02  1224   0.474E-01    0.566E+00
DAV:   5    -0.501478724770E+03    0.11514E-02   -0.45397E-03   648   0.262E-01    0.448E+00
DAV:   6    -0.501477959542E+03    0.76523E-03   -0.23106E-03   616   0.228E-01    0.345E+00
DAV:   7    -0.501477554808E+03    0.40473E-03   -0.16265E-03   608   0.217E-01    0.264E+00
DAV:   8    -0.501477366309E+03    0.18850E-03   -0.11548E-03   520   0.206E-01    0.197E+00
DAV:   9    -0.501477310851E+03    0.55459E-04   -0.10039E-03   512   0.194E-01    0.147E+00
DAV:  10    -0.501477321341E+03   -0.10490E-04   -0.84365E-04   496   0.176E-01    0.109E+00
DAV:  11    -0.501477354289E+03   -0.32948E-04   -0.66983E-04   496   0.163E-01    0.813E-01
DAV:  12    -0.501477393749E+03   -0.39460E-04   -0.53947E-04   520   0.141E-01    0.601E-01
DAV:  13    -0.501477428882E+03   -0.35133E-04   -0.40732E-04   496   0.129E-01    0.443E-01
DAV:  14    -0.501477458252E+03   -0.29370E-04   -0.31578E-04   496   0.107E-01
   1 F= -.50147746E+03 E0= -.50147746E+03  d E =-.140434E-20
```

```
* Integrated atomic properties
# Integrable properties 1 to 4
# Id   cp   ncp   Name  Z   mult     Volume            Pop             Lap          electrons
  1    1    1      O    8   --   9.57986873E+01  9.55558021E+00  5.38889494E-01  7.55688066E+00
  2    2    2      O    8   --   9.74135410E+01  9.72421514E+00 -3.74193795E-01  7.56153623E+00
  3    3    3      O    8   --   9.68352393E+01  9.52019647E+00  3.02029694E-01  7.55685863E+00
  4    4    4      O    8   --   9.46579048E+01  9.72321942E+00  3.01805262E-01  7.56129302E+00
  5    5    5      O    8   --   1.20036378E+02  9.47706629E+00  1.23119838E-01  7.50132440E+00
  6    6    6      O    8   --   1.23739792E+02  9.68812743E+00 -7.30365988E-02  7.50744342E+00
  7    7    7      O    8   --   1.22752754E+02  9.48596499E+00  1.86450672E-01  7.50563994E+00
  8    8    8      O    8   --   1.14593783E+02  9.42978986E+00  7.83858178E-01  7.50002984E+00
  9    9    9      O    8   --   1.15524766E+02  9.51759118E+00 -6.49396649E-01  7.49471355E+00
  10   10   10     O    8   --   1.19680044E+02  9.42287130E+00 -5.30294445E-02  7.50054006E+00
  11   11   11     O    8   --   1.19339821E+02  9.51379737E+00 -4.33179550E-01  7.49966486E+00
  12   12   12     O    8   --   1.20922736E+02  9.46687008E+00  7.55108904E-02  7.50345717E+00
  13   13   13     O    8   --   9.25681084E+01  9.78895254E+00  5.20416563E-01  7.55741485E+00
  14   14   14     O    8   --   9.48127678E+01  9.52482501E+00  1.14558260E-01  7.56161299E+00
  15   15   15     O    8   --   9.48100680E+01  9.53119895E+00  2.48841312E-01  7.55680577E+00
  16   16   16     O    8   --   9.49052017E+01  9.50794314E+00  2.38550515E-01  7.56258362E+00
  17   17   17     O    8   --   1.18499539E+02  9.41024417E+00 -8.85617658E-01  7.49909826E+00
  18   18   18     O    8   --   1.21230704E+02  9.59449230E+00 -8.18932968E-01  7.50895701E+00
  19   19   19     O    8   --   1.18609619E+02  9.61687854E+00  9.16158777E-01  7.50455738E+00
  20   20   20     O    8   --   1.16404251E+02  9.43615927E+00 -8.08756597E-01  7.50097577E+00
  21   21   21     O    8   --   1.20400083E+02  9.50742308E+00  6.38938022E-02  7.50054101E+00
  22   22   22     O    8   --   1.16030783E+02  9.49307405E+00 -1.67846986E-01  7.49933187E+00
  23   23   23     O    8   --   1.20633075E+02  9.90650783E+00 -3.35444754E-01  7.50126152E+00
  24   24   24     O    8   --   1.19488486E+02  9.56162748E+00 -5.81742466E-01  7.49842171E+00
  25   25   25     O    8   --   9.83634004E+01  9.78645634E+00  3.24289526E-01  7.55761695E+00
  26   26   26     O    8   --   9.75719321E+01  9.51039123E+00  4.31119359E-01  7.56173039E+00
  27   27   27     O    8   --   9.65289705E+01  9.52153577E+00  2.04923992E+00  7.55656388E+00
  28   28   28     O    8   --   9.56764319E+01  9.50363745E+00  5.25349634E-01  7.56457645E+00
  29   29   29     O    8   --   1.20814111E+02  9.47662226E+00  1.58425803E-01  7.49772643E+00
  30   30   30     O    8   --   1.17868558E+02  9.55511123E+00 -4.98490757E-01  7.50110031E+00
  31   31   31     O    8   --   1.19517825E+02  9.45783907E+00  1.68907767E-01  7.50230399E+00
  32   32   32     O    8   --   1.19798848E+02  9.41132453E+00 -6.00253533E-01  7.50556000E+00
  33   33   33     O    8   --   1.18243026E+02  9.47129479E+00 -4.93849921E-02  7.49871548E+00
  34   34   34     O    8   --   1.18563789E+02  9.51174782E+00 -2.48129054E-02  7.50299684E+00
  35   35   35     O    8   --   1.16463544E+02  9.43454735E+00 -2.09850919E-01  7.49632660E+00
  36   36   36     O    8   --   1.17944892E+02  9.42303894E+00 -2.74435993E-02  7.50042201E+00
  37   37   37     P    15  --   2.17240999E+01  1.10841595E+01 -6.54536918E-03  1.32923936E+00
  38   38   38     P    15  --   2.17520443E+01  1.05772042E+01  4.25014548E-01  1.32495116E+00
  39   39   39     P    15  --   2.17916345E+01  1.17759264E+01 -3.65881776E-01  1.32993190E+00
  40   40   40     P    15  --   2.14091844E+01  1.10210515E+01  7.23208453E-03  1.31842851E+00
  41   41   41     P    15  --   2.16869916E+01  1.11062896E+01 -7.88479081E-01  1.32881670E+00
  42   42   42     P    15  --   2.16796780E+01  1.12036345E+01  6.10045461E-01  1.32150977E+00
  43   43   43     P    15  --   2.16428953E+01  1.13618006E+01 -2.53324216E-01  1.32780235E+00
  44   44   44     P    15  --   2.16927506E+01  1.10222786E+01  7.78951780E-01  1.32097565E+00
  45   45   45     P    15  --   2.18780226E+01  1.12987854E+01 -8.75576149E-01  1.32934842E+00
  46   46   46     P    15  --   2.16182749E+01  1.09314952E+01 -4.03978114E-02  1.32410061E+00
  47   47   47     P    15  --   2.17178989E+01  1.10813994E+01 -4.38461280E-02  1.32805972E+00
  48   48   48     P    15  --   2.16972023E+01  1.12203550E+01 -1.99632081E-01  1.32314919E+00
  49   49   49     K    19  --   1.39529782E+02  1.70035848E+01  3.96217471E-02  8.10111004E+00
  50   50   50     K    19  --   1.35419752E+02  1.74406437E+01  1.25195690E-01  8.10490207E+00
  51   51   51     K    19  --   1.36881226E+02  1.92720233E+01  5.46720459E-02  8.10395186E+00
  52   52   52     K    19  --   1.34730798E+02  1.71988883E+01  1.83563750E-01  8.10592985E+00
  53   53   53     Rb   37  --   1.71870734E+02  3.46491385E+01 -1.57626169E-01  8.10156544E+00
  54   54   54     Rb   37  --   1.70241961E+02  3.53090134E+01  4.76749024E-01  8.10387445E+00
  55   55   55     Rb   37  --   1.69874732E+02  3.63931766E+01 -4.39773224E-01  8.10413654E+00
  56   56   56     Rb   37  --   1.72351206E+02  3.48568377E+01 -1.25860561E-01  8.10150576E+00
  57   57   57     Tl   81  --   1.94527677E+02  8.91643272E+01 -6.10803647E-01  1.41276379E+01
  58   58   58     Tl   81  --   1.94956119E+02  7.57998202E+01 -2.70289809E-01  1.41328095E+01
  59   59   59     Tl   81  --   1.95789926E+02  7.51428348E+01  3.04809741E-01  1.41297014E+01
  60   60   60     Tl   81  --   1.92456347E+02  7.36215262E+01 -3.07820950E-01  1.41299797E+01
------------------------------------------------------------------------------------------------
  Sum                            6.27596440E+03  1.00300436E+03 -3.04672954E-12  4.08000001E+02
```

The error bar is the root of the sum of the squares of the two changes in each element's mean. It covers the settings and the choice between these two functionals, and not the choice of how to divide space.

| Element | First run (e) | Lighter settings (e) | HSE06 (e) | ± |
| --- | --- | --- | --- | --- |
| Rb | +0.894 | +0.894 | +0.897 | 0.003 |
| K | +0.893 | +0.893 | +0.896 | 0.003 |
| Tl | +0.844 | +0.846 | +0.870 | 0.024 |
| P | +3.705 | +3.684 | +3.674 | 0.023 |
| O | -1.527 | -1.521 | -1.521 | 0.007 |

Hirshfeld's rule divides space otherwise. It shares the density at each point among the atoms in proportion to their free, neutral densities, and usually gives smaller charges. Here it was applied to the smooth valence density of the first run.

```
* Integrated atomic properties
# Integrable properties 1 to 4
# Id   cp   ncp   Name  Z   mult     Volume            Pop             Lap          electrons
  1    1    1      O    8   --   5.71578264E+01  8.16273884E+00 -2.99130028E+00  6.15708579E+00
  2    2    2      O    8   --   5.73160743E+01  8.17934252E+00 -3.01696173E+00  6.15443150E+00
  3    3    3      O    8   --   5.70896348E+01  8.23805228E+00 -3.03939873E+00  6.14873004E+00
  4    4    4      O    8   --   5.61918049E+01  8.15541828E+00 -3.00366942E+00  6.15387747E+00
  5    5    5      O    8   --   7.10172351E+01  8.35220302E+00 -2.35811596E+00  6.31323187E+00
  6    6    6      O    8   --   7.25864475E+01  8.35129916E+00 -2.35123969E+00  6.32267569E+00
  7    7    7      O    8   --   7.20221783E+01  8.30097372E+00 -2.33540181E+00  6.32167103E+00
  8    8    8      O    8   --   6.82624621E+01  8.47724525E+00 -2.40587115E+00  6.31034110E+00
  9    9    9      O    8   --   6.88153028E+01  8.27764063E+00 -2.35470694E+00  6.30879298E+00
  10   10   10     O    8   --   7.08202591E+01  8.34806727E+00 -2.37510791E+00  6.31495421E+00
  11   11   11     O    8   --   7.05071694E+01  8.32362964E+00 -2.37717338E+00  6.31121600E+00
  12   12   12     O    8   --   7.19823785E+01  8.31062001E+00 -2.34390735E+00  6.32376893E+00
  13   13   13     O    8   --   5.56431022E+01  8.14504754E+00 -2.99792128E+00  6.15331344E+00
  14   14   14     O    8   --   5.65535396E+01  8.19750591E+00 -3.01098241E+00  6.15755451E+00
  15   15   15     O    8   --   5.63251172E+01  8.13747933E+00 -3.01433059E+00  6.15129176E+00
  16   16   16     O    8   --   5.68754213E+01  8.15654912E+00 -2.97958755E+00  6.16155624E+00
  17   17   17     O    8   --   6.96546771E+01  8.42504251E+00 -2.38351907E+00  6.31117599E+00
  18   18   18     O    8   --   7.18063946E+01  8.42099770E+00 -2.36162776E+00  6.32616921E+00
  19   19   19     O    8   --   6.97811094E+01  8.30208478E+00 -2.37427646E+00  6.31513208E+00
  20   20   20     O    8   --   6.88642316E+01  8.29300579E+00 -2.36201846E+00  6.31120746E+00
  21   21   21     O    8   --   7.17399056E+01  8.29978020E+00 -2.32818700E+00  6.32079463E+00
  22   22   22     O    8   --   6.87793886E+01  8.38592756E+00 -2.39181972E+00  6.31292699E+00
  23   23   23     O    8   --   7.18735729E+01  8.34721089E+00 -2.34706625E+00  6.32053832E+00
  24   24   24     O    8   --   7.08761769E+01  8.33926191E+00 -2.36021094E+00  6.31607743E+00
  25   25   25     O    8   --   5.76714955E+01  8.21051056E+00 -3.02355479E+00  6.15266989E+00
  26   26   26     O    8   --   5.71030335E+01  8.28527104E+00 -3.03785656E+00  6.14931162E+00
  27   27   27     O    8   --   5.74323058E+01  8.16778446E+00 -2.99109842E+00  6.15682135E+00
  28   28   28     O    8   --   5.67779262E+01  8.14740296E+00 -2.99132073E+00  6.15857524E+00
  29   29   29     O    8   --   7.12962149E+01  8.35638091E+00 -2.35618155E+00  6.31277378E+00
  30   30   30     O    8   --   6.97337279E+01  8.32687793E+00 -2.38226679E+00  6.31452425E+00
  31   31   31     O    8   --   7.04404495E+01  8.30653906E+00 -2.37277346E+00  6.31210630E+00
  32   32   32     O    8   --   7.07707588E+01  8.37117974E+00 -2.35728505E+00  6.31864507E+00
  33   33   33     O    8   --   7.00425418E+01  8.30044832E+00 -2.36458628E+00  6.31196231E+00
  34   34   34     O    8   --   7.05472670E+01  8.33490404E+00 -2.37814910E+00  6.31596484E+00
  35   35   35     O    8   --   6.90883742E+01  8.33880101E+00 -2.35942374E+00  6.30978396E+00
  36   36   36     O    8   --   7.06359659E+01  8.34040054E+00 -2.35424100E+00  6.31959182E+00
  37   37   37     P    15  --   1.05088849E+02  1.46749442E+01  5.83480852E+00  4.56897674E+00
  38   38   38     P    15  --   1.07951824E+02  1.44266262E+01  5.82008285E+00  4.56688285E+00
  39   39   39     P    15  --   1.08082411E+02  1.41972685E+01  5.83760618E+00  4.57160916E+00
  40   40   40     P    15  --   1.04808495E+02  1.42589375E+01  5.86537272E+00  4.57302308E+00
  41   41   41     P    15  --   1.06573923E+02  1.48843816E+01  5.82129375E+00  4.57281054E+00
  42   42   42     P    15  --   1.07472229E+02  1.42968082E+01  5.86359901E+00  4.56814661E+00
  43   43   43     P    15  --   1.05851733E+02  1.42055019E+01  5.83566341E+00  4.57030911E+00
  44   44   44     P    15  --   1.07436085E+02  1.43516864E+01  5.84962980E+00  4.57043303E+00
  45   45   45     P    15  --   1.08599864E+02  1.43228052E+01  5.86141785E+00  4.57306545E+00
  46   46   46     P    15  --   1.06419991E+02  1.43311506E+01  5.83930980E+00  4.57194327E+00
  47   47   47     P    15  --   1.06492336E+02  1.57333717E+01  5.79171185E+00  4.56615885E+00
  48   48   48     P    15  --   1.07763665E+02  1.43791601E+01  5.84987179E+00  4.57777240E+00
  49   49   49     K    19  --   2.01240485E+02  2.00404064E+01  2.04534505E+00  8.68859782E+00
  50   50   50     K    19  --   1.95315081E+02  1.84740461E+01  2.10780435E+00  8.70228648E+00
  51   51   51     K    19  --   1.97315446E+02  1.86911958E+01  2.12987709E+00  8.70809348E+00
  52   52   52     K    19  --   1.95018726E+02  1.80611415E+01  2.14477978E+00  8.71172441E+00
  53   53   53     Rb   37  --   2.27868615E+02  3.51609535E+01  2.17886544E+00  8.68573502E+00
  54   54   54     Rb   37  --   2.26173015E+02  3.65385978E+01  2.19328205E+00  8.69488543E+00
  55   55   55     Rb   37  --   2.25915066E+02  3.52011730E+01  2.17406138E+00  8.68479298E+00
  56   56   56     Rb   37  --   2.28298687E+02  3.50914417E+01  2.16135721E+00  8.68209766E+00
  57   57   57     Tl   81  --   2.30763915E+02  7.59592828E+01  1.41943116E+00  1.45388485E+01
  58   58   58     Tl   81  --   2.30811692E+02  7.89182446E+01  1.41407988E+00  1.45449586E+01
  59   59   59     Tl   81  --   2.32039607E+02  7.62164309E+01  1.37695813E+00  1.45333332E+01
  60   60   60     Tl   81  --   2.28581187E+02  8.19516431E+01  1.41693024E+00  1.45422702E+01
------------------------------------------------------------------------------------------------
  Sum                            6.27596440E+03  1.00278082E+03 -8.52190318E-10  4.08000000E+02
```

critic2 took 24.2 s, reading the grids included, with 16 threads (AMD EPYC).

| Element | Valence | Mean N | Hirshfeld charge (e) | Bader charge (e) |
| --- | --- | --- | --- | --- |
| Rb | 9 | 8.687 | +0.313 | +0.894 |
| K | 9 | 8.703 | +0.297 | +0.893 |
| Tl | 15 | 14.540 | +0.460 | +0.844 |
| P | 5 | 4.571 | +0.429 | +3.705 |
| O | 6 | 6.262 | -0.262 | -1.527 |

The nominal charges are oxidation states that were assumed with the composition, and not calculated, so they need not be this structure's. Against them the mean Bader charges are Rb +0.89 for +1 (89%), K +0.89 for +1 (89%), Tl +0.84 for +1 (84%), P +3.70 for +5 (74%) and O -1.53 for -2 (76%).

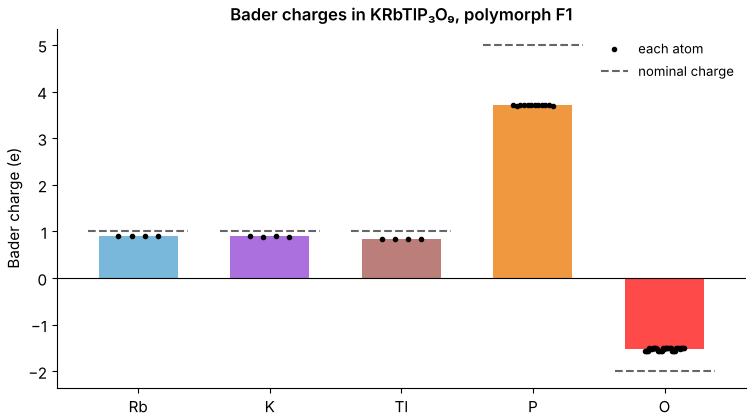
Ordering F1-1250 (P1). The Bader charge of each atom (dots) and each element's mean (bars), with the assumed nominal charges (dashed).

Neighbours are pairs with no third atom in the sphere that they span, and within 1.2 times either atom's nearest distance, with each distance scaled by the two covalent radii. A contact with under a fifth of the density of the densest one between the same elements is left out, as is one whose line dips twice. Along each pair's straight line the density of all electrons was interpolated, and its least value found. That lies close to the bond critical point of an unbent bond. It is low where closed shells touch, and higher where electrons are shared. Its place divides the distance into two radii.

| Pair | Distance (Å) | In the cell | Least density (e/Å³) | First radius (Å) | Second radius (Å) |
| --- | --- | --- | --- | --- | --- |
| P5–O21 | 1.483 | 1 | 1.712 | 0.61 | 0.87 |
| P9–O33 | 1.484 | 1 | 1.708 | 0.61 | 0.88 |
| P6–O18 | 1.485 | 1 | 1.705 | 0.61 | 0.88 |
| P7–O23 | 1.485 | 1 | 1.704 | 0.61 | 0.88 |
| P10–O34 | 1.485 | 1 | 1.702 | 0.61 | 0.88 |
| P12–O36 | 1.485 | 1 | 1.702 | 0.61 | 0.88 |
| P3–O19 | 1.486 | 1 | 1.698 | 0.61 | 0.88 |
| P3–O11 | 1.486 | 1 | 1.699 | 0.61 | 0.88 |
| P4–O12 | 1.486 | 1 | 1.701 | 0.61 | 0.88 |
| P8–O24 | 1.486 | 1 | 1.700 | 0.61 | 0.88 |
| P11–O7 | 1.486 | 1 | 1.702 | 0.61 | 0.88 |
| P12–O32 | 1.486 | 1 | 1.700 | 0.61 | 0.88 |
| P2–O6 | 1.487 | 1 | 1.696 | 0.61 | 0.88 |
| P2–O10 | 1.487 | 1 | 1.698 | 0.61 | 0.88 |
| P5–O5 | 1.487 | 1 | 1.697 | 0.61 | 0.88 |
| P6–O22 | 1.487 | 1 | 1.696 | 0.61 | 0.88 |
| P1–O9 | 1.488 | 1 | 1.694 | 0.61 | 0.88 |
| P11–O35 | 1.488 | 1 | 1.692 | 0.61 | 0.88 |
| P1–O29 | 1.489 | 1 | 1.689 | 0.61 | 0.88 |
| P7–O31 | 1.489 | 1 | 1.691 | 0.61 | 0.88 |
| P10–O30 | 1.489 | 1 | 1.691 | 0.61 | 0.88 |
| P8–O20 | 1.490 | 1 | 1.686 | 0.61 | 0.88 |
| P9–O17 | 1.490 | 1 | 1.686 | 0.61 | 0.88 |
| P4–O8 | 1.492 | 1 | 1.680 | 0.61 | 0.88 |
| P4–O13 | 1.610 | 1 | 1.246 | 0.64 | 0.97 |
| P3–O3 | 1.613 | 1 | 1.236 | 0.65 | 0.97 |
| P10–O26 | 1.613 | 1 | 1.239 | 0.65 | 0.97 |
| P8–O16 | 1.614 | 1 | 1.237 | 0.65 | 0.97 |
| P9–O25 | 1.614 | 1 | 1.230 | 0.65 | 0.97 |
| P1–O1 | 1.615 | 1 | 1.233 | 0.65 | 0.97 |
| P2–O2 | 1.615 | 1 | 1.233 | 0.65 | 0.97 |
| P4–O4 | 1.615 | 1 | 1.234 | 0.65 | 0.97 |
| P8–O25 | 1.615 | 1 | 1.229 | 0.65 | 0.97 |
| P5–O13 | 1.616 | 1 | 1.226 | 0.65 | 0.97 |
| P12–O28 | 1.616 | 1 | 1.231 | 0.65 | 0.97 |
| P6–O3 | 1.617 | 1 | 1.226 | 0.65 | 0.97 |
| P6–O14 | 1.617 | 1 | 1.224 | 0.65 | 0.97 |
| P7–O14 | 1.617 | 1 | 1.222 | 0.65 | 0.97 |
| P7–O15 | 1.618 | 1 | 1.226 | 0.65 | 0.97 |
| P9–O28 | 1.618 | 1 | 1.226 | 0.65 | 0.97 |
| P11–O27 | 1.618 | 1 | 1.227 | 0.65 | 0.97 |
| P10–O15 | 1.619 | 1 | 1.222 | 0.65 | 0.97 |
| P11–O26 | 1.619 | 1 | 1.222 | 0.65 | 0.97 |
| P3–O2 | 1.620 | 1 | 1.217 | 0.65 | 0.97 |
| P12–O1 | 1.620 | 1 | 1.217 | 0.65 | 0.97 |
| P1–O4 | 1.621 | 1 | 1.217 | 0.65 | 0.97 |
| P5–O16 | 1.622 | 1 | 1.214 | 0.65 | 0.97 |
| P2–O27 | 1.623 | 1 | 1.213 | 0.65 | 0.97 |
| Tl4–O30 | 2.798 | 1 | 0.154 | 1.48 | 1.32 |
| Tl4–O19 | 2.821 | 1 | 0.136 | 1.52 | 1.30 |
| Tl4–O33 | 2.842 | 1 | 0.132 | 1.53 | 1.31 |
| Tl4–O31 | 2.865 | 1 | 0.140 | 1.52 | 1.35 |
| Rb3–O21 | 2.822 | 1 | 0.112 | 1.50 | 1.33 |
| Rb4–O36 | 2.829 | 1 | 0.109 | 1.50 | 1.33 |
| Rb2–O18 | 2.830 | 1 | 0.109 | 1.50 | 1.33 |
| Rb2–O24 | 2.854 | 1 | 0.104 | 1.51 | 1.34 |
| Rb1–O8 | 2.858 | 1 | 0.103 | 1.51 | 1.34 |
| Rb3–O7 | 2.862 | 1 | 0.103 | 1.52 | 1.35 |
| Rb4–O30 | 2.865 | 1 | 0.101 | 1.52 | 1.35 |
| Rb1–O10 | 2.867 | 1 | 0.102 | 1.52 | 1.35 |
| Rb2–O22 | 2.868 | 1 | 0.107 | 1.52 | 1.35 |
| Rb1–O32 | 2.880 | 1 | 0.109 | 1.53 | 1.35 |
| Rb3–O19 | 2.889 | 1 | 0.108 | 1.53 | 1.36 |
| Rb4–O6 | 2.906 | 1 | 0.103 | 1.54 | 1.37 |
| Rb1–O12 | 2.914 | 1 | 0.099 | 1.54 | 1.37 |
| Rb2–O30 | 2.914 | 1 | 0.102 | 1.54 | 1.37 |
| Rb3–O23 | 2.915 | 1 | 0.099 | 1.54 | 1.37 |
| Rb4–O31 | 2.915 | 1 | 0.100 | 1.54 | 1.37 |
| Rb3–O18 | 2.929 | 1 | 0.097 | 1.55 | 1.38 |
| Rb1–O34 | 2.949 | 1 | 0.094 | 1.56 | 1.39 |
| Rb4–O12 | 2.957 | 1 | 0.093 | 1.57 | 1.39 |
| Rb3–O33 | 2.964 | 1 | 0.091 | 1.57 | 1.39 |
| Rb4–O34 | 2.967 | 1 | 0.088 | 1.57 | 1.39 |
| Rb2–O19 | 2.970 | 1 | 0.088 | 1.57 | 1.40 |
| Rb1–O5 | 2.986 | 1 | 0.086 | 1.58 | 1.40 |
| Rb2–O36 | 2.986 | 1 | 0.087 | 1.58 | 1.40 |
| Rb4–O14 | 3.064 | 1 | 0.067 | 1.62 | 1.44 |
| Rb1–O16 | 3.075 | 1 | 0.065 | 1.63 | 1.45 |
| Rb2–O2 | 3.119 | 1 | 0.059 | 1.65 | 1.47 |
| Rb3–O3 | 3.150 | 1 | 0.056 | 1.67 | 1.48 |
| K4–O35 | 2.715 | 1 | 0.107 | 1.38 | 1.33 |
| K2–O9 | 2.726 | 1 | 0.104 | 1.39 | 1.34 |
| K4–O32 | 2.747 | 1 | 0.107 | 1.40 | 1.35 |
| K3–O23 | 2.750 | 1 | 0.099 | 1.40 | 1.35 |
| K4–O5 | 2.777 | 1 | 0.091 | 1.42 | 1.36 |
| K3–O20 | 2.787 | 1 | 0.099 | 1.42 | 1.37 |
| K1–O12 | 2.792 | 1 | 0.089 | 1.42 | 1.37 |
| K1–O7 | 2.800 | 1 | 0.096 | 1.43 | 1.37 |
| K2–O7 | 2.800 | 1 | 0.098 | 1.43 | 1.37 |
| K2–O6 | 2.801 | 1 | 0.097 | 1.43 | 1.37 |
| K2–O31 | 2.805 | 1 | 0.086 | 1.43 | 1.37 |
| K3–O17 | 2.810 | 1 | 0.095 | 1.43 | 1.38 |
| K1–O18 | 2.814 | 1 | 0.095 | 1.44 | 1.38 |
| K4–O29 | 2.815 | 1 | 0.094 | 1.44 | 1.38 |
| K4–O33 | 2.836 | 1 | 0.087 | 1.45 | 1.39 |
| K3–O21 | 2.838 | 1 | 0.087 | 1.45 | 1.39 |
| K1–O6 | 2.842 | 1 | 0.080 | 1.45 | 1.39 |
| K2–O11 | 2.844 | 1 | 0.086 | 1.45 | 1.39 |
| K3–O29 | 2.850 | 1 | 0.078 | 1.45 | 1.40 |
| K1–O10 | 2.882 | 1 | 0.079 | 1.47 | 1.41 |
| K4–O23 | 2.883 | 1 | 0.082 | 1.44 | 1.44 |
| K2–O21 | 2.884 | 1 | 0.081 | 1.44 | 1.44 |
| K3–O11 | 2.890 | 1 | 0.080 | 1.45 | 1.45 |
| K1–O24 | 2.917 | 1 | 0.074 | 1.46 | 1.46 |
| K2–O27 | 3.105 | 1 | 0.045 | 1.58 | 1.52 |
| K4–O1 | 3.151 | 1 | 0.041 | 1.61 | 1.54 |
| Rb2–Tl2 | 3.901 | 1 | 0.026 | 1.87 | 2.03 |
| Rb4–Tl3 | 3.968 | 1 | 0.023 | 1.90 | 2.06 |
| Rb3–Tl1 | 4.009 | 1 | 0.022 | 1.92 | 2.08 |
| Rb2–Tl3 | 4.026 | 1 | 0.021 | 1.93 | 2.09 |
| K2–Tl1 | 3.949 | 1 | 0.019 | 1.82 | 2.13 |
| K4–Tl4 | 3.959 | 1 | 0.019 | 1.82 | 2.14 |
| K3–Tl4 | 3.999 | 1 | 0.016 | 1.80 | 2.20 |
| K1–Tl2 | 4.047 | 1 | 0.015 | 1.82 | 2.23 |
| K1–Rb1 | 3.929 | 1 | 0.013 | 1.89 | 2.04 |
| K3–Rb3 | 3.969 | 1 | 0.014 | 1.91 | 2.06 |
| Rb1–Rb4 | 4.120 | 1 | 0.011 | 2.06 | 2.06 |
| K2–K4 | 4.058 | 1 | 0.008 | 2.03 | 2.03 |

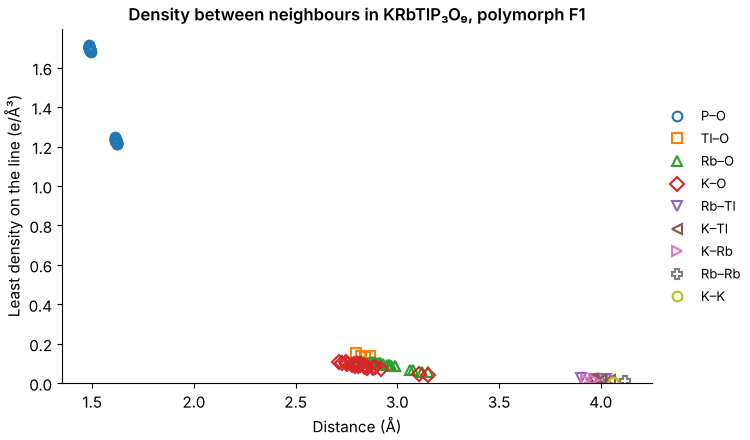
Ordering F1-1250 (P1). The least electron density on the straight line between each pair of neighbours, against their distance.

This is the density in e/Å³ along the densest contact of each pair of elements, against the share of the way from the first atom to the second.

| Share | P–O, 1.48 Å | Tl–O, 2.80 Å | Rb–O, 2.82 Å | K–O, 2.75 Å | Rb–Tl, 3.90 Å | K–Tl, 3.95 Å | K–Rb, 3.97 Å | Rb–Rb, 4.12 Å | K–K, 4.06 Å |
| --- | --- | --- | --- | --- | --- | --- | --- | --- | --- |
| 0.15 | 47.2 | 22.1 | 9.99 | 4.73 | 3.07 | 2.92 | 2.89 | 2.7 | 2.76 |
| 0.20 | 19.3 | 9.52 | 3.34 | 3.34 | 1.53 | 1.25 | 1.23 | 1.3 | 1.13 |
| 0.25 | 7.59 | 3.99 | 1.98 | 2 | 0.69 | 0.455 | 0.443 | 0.546 | 0.397 |
| 0.30 | 3.34 | 1.73 | 1.17 | 1.05 | 0.284 | 0.159 | 0.153 | 0.211 | 0.134 |
| 0.35 | 2.01 | 0.81 | 0.645 | 0.519 | 0.115 | 0.0584 | 0.0555 | 0.0804 | 0.0465 |
| 0.40 | 1.72 | 0.418 | 0.343 | 0.258 | 0.05 | 0.0268 | 0.024 | 0.0318 | 0.0182 |
| 0.45 | 1.79 | 0.242 | 0.189 | 0.144 | 0.0287 | 0.0194 | 0.015 | 0.0152 | 0.00967 |
| 0.50 | 2.02 | 0.167 | 0.123 | 0.108 | 0.0271 | 0.0224 | 0.0146 | 0.0112 | 0.00776 |
| 0.55 | 2.36 | 0.157 | 0.116 | 0.124 | 0.0398 | 0.0353 | 0.0211 | 0.0152 | 0.0097 |
| 0.60 | 2.81 | 0.205 | 0.164 | 0.194 | 0.0745 | 0.0669 | 0.0422 | 0.0318 | 0.0183 |
| 0.65 | 3.41 | 0.332 | 0.286 | 0.342 | 0.154 | 0.14 | 0.101 | 0.0804 | 0.0466 |
| 0.70 | 4.19 | 0.602 | 0.547 | 0.639 | 0.344 | 0.316 | 0.257 | 0.211 | 0.134 |
| 0.75 | 5.12 | 1.17 | 1.1 | 1.25 | 0.849 | 0.792 | 0.639 | 0.546 | 0.397 |
| 0.80 | 6.25 | 2.28 | 2.2 | 2.41 | 2.45 | 2.31 | 1.45 | 1.3 | 1.13 |
| 0.85 | 9.26 | 4.28 | 4.19 | 4.45 | 8.11 | 7.76 | 2.94 | 2.7 | 2.76 |

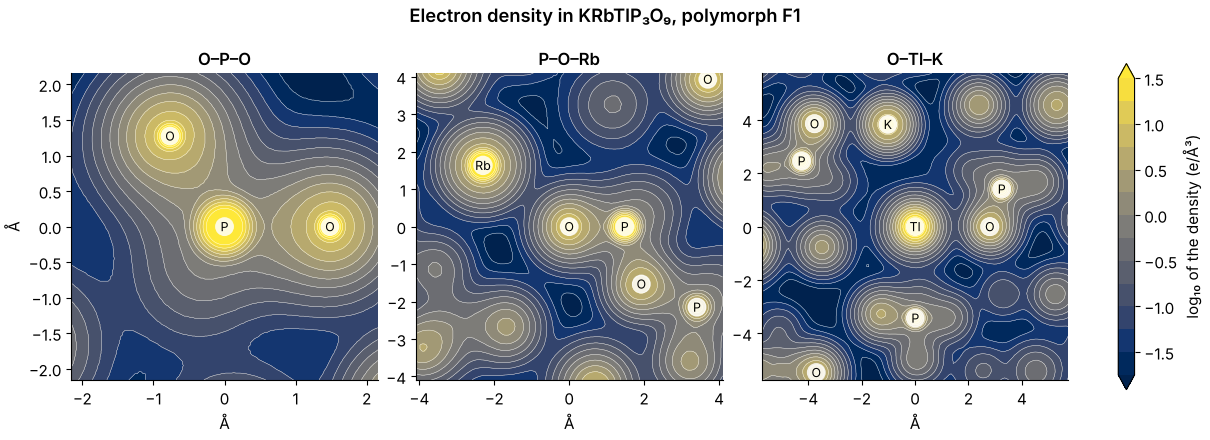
Ordering F1-1250 (P1). The density of all electrons in planes through O–P–O, P–O–Rb and O–Tl–K, with contours a quarter of a decade apart. Atoms within 0.35 Å of a plane are labelled.

The electron localisation function, ELF, is near 1 where electrons pair, 0.5 in a uniform gas, and near 0 between closed shells. It was found from the smooth valence orbitals on a grid of 48×64×72 points, so it is only qualitative near a nucleus, and means nothing inside the cores. These are its values along the same lines.

| Share | P–O | Tl–O | Rb–O | K–O | Rb–Tl | K–Tl | K–Rb | Rb–Rb | K–K |
| --- | --- | --- | --- | --- | --- | --- | --- | --- | --- |
| 0.25 | 0.29 | 0.18 | 0.89 | 0.87 | 0.86 | 0.77 | 0.77 | 0.85 | 0.76 |
| 0.30 | 0.49 | 0.30 | 0.88 | 0.84 | 0.73 | 0.47 | 0.47 | 0.71 | 0.50 |
| 0.35 | 0.65 | 0.38 | 0.82 | 0.72 | 0.40 | 0.09 | 0.10 | 0.41 | 0.14 |
| 0.40 | 0.75 | 0.32 | 0.62 | 0.35 | 0.07 | 0.01 | 0.01 | 0.08 | 0.02 |
| 0.45 | 0.80 | 0.19 | 0.23 | 0.08 | 0.01 | 0.01 | 0.00 | 0.01 | 0.00 |
| 0.50 | 0.83 | 0.09 | 0.05 | 0.03 | 0.01 | 0.01 | 0.00 | 0.00 | 0.00 |
| 0.55 | 0.83 | 0.08 | 0.04 | 0.08 | 0.06 | 0.06 | 0.01 | 0.01 | 0.00 |
| 0.60 | 0.83 | 0.22 | 0.18 | 0.36 | 0.23 | 0.19 | 0.07 | 0.08 | 0.02 |
| 0.65 | 0.80 | 0.54 | 0.55 | 0.67 | 0.36 | 0.32 | 0.37 | 0.41 | 0.14 |
| 0.70 | 0.74 | 0.76 | 0.78 | 0.81 | 0.41 | 0.39 | 0.71 | 0.71 | 0.50 |
| 0.75 | 0.64 | 0.84 | 0.85 | 0.86 | 0.42 | 0.41 | 0.85 | 0.85 | 0.76 |

| Pair | Mean ELF where the density is least |
| --- | --- |
| P–O | 0.79 |
| Tl–O | 0.07 |
| Rb–O | 0.03 |
| K–O | 0.02 |
| Rb–Tl | 0.01 |
| K–Tl | 0.01 |
| K–Rb | 0.00 |
| Rb–Rb | 0.00 |
| K–K | 0.00 |

Its maxima above 0.6 that lie over 0.45 Å from every nucleus mark bonding pairs, lone pairs, or the closed outer shell of an anion or a cation. One this close to a heavy atom can lie inside its core. In a void with almost no density the function is unreliable. Those over 0.5 Å beyond the nearest atom's covalent radius aren't listed. This is the highest beside each site.

| Nearest site | ELF | Fractional position | Distance (Å) | Next nearest | Its distance (Å) |
| --- | --- | --- | --- | --- | --- |
| Rb2 | 0.90 | 0.521 0.656 0.097 | 0.76 | O22 | 2.44 |
| Rb1 | 0.90 | 0.812 0.000 0.889 | 0.75 | O32 | 2.45 |
| Rb4 | 0.90 | 0.188 0.000 0.111 | 0.78 | O6 | 2.45 |
| Rb3 | 0.90 | 0.771 0.531 0.375 | 0.75 | O19 | 2.44 |
| O26 | 0.89 | 0.854 0.062 0.181 | 0.60 | P11 | 1.93 |
| O16 | 0.89 | 0.792 0.266 0.806 | 0.61 | P8 | 1.94 |
| O3 | 0.89 | 0.125 0.422 0.306 | 0.64 | P3 | 1.98 |
| O28 | 0.89 | 0.438 0.625 0.792 | 0.59 | P12 | 1.91 |
| O25 | 0.89 | 0.875 0.547 0.681 | 0.63 | P8 | 1.92 |
| O27 | 0.89 | 0.458 0.109 0.319 | 0.62 | P2 | 1.93 |
| O15 | 0.89 | 0.792 0.750 0.306 | 0.62 | P10 | 1.94 |
| O2 | 0.89 | 0.562 0.391 0.208 | 0.64 | P3 | 1.94 |
| O4 | 0.89 | 0.104 0.953 0.792 | 0.60 | P1 | 1.89 |
| O14 | 0.89 | 0.167 0.734 0.181 | 0.60 | P6 | 1.89 |
| O13 | 0.89 | 0.208 0.219 0.681 | 0.58 | P5 | 1.90 |
| O1 | 0.89 | 0.542 0.891 0.681 | 0.61 | P12 | 1.89 |
| K2 | 0.88 | 0.125 0.203 0.389 | 0.67 | O11 | 2.50 |
| K4 | 0.88 | 0.875 0.797 0.611 | 0.67 | O32 | 2.48 |
| K3 | 0.88 | 0.229 0.469 0.611 | 0.66 | O17 | 2.40 |
| K1 | 0.88 | 0.875 0.328 0.111 | 0.68 | O18 | 2.39 |
| O8 | 0.87 | 0.458 0.094 0.847 | 0.59 | P4 | 1.90 |
| O22 | 0.87 | 0.333 0.547 0.069 | 0.63 | P6 | 1.96 |
| O11 | 0.87 | 0.333 0.297 0.431 | 0.60 | P3 | 1.89 |
| O9 | 0.87 | 0.229 0.000 0.542 | 0.61 | P1 | 1.91 |
| O31 | 0.87 | 0.125 0.938 0.292 | 0.58 | P7 | 1.88 |
| O5 | 0.87 | 0.854 0.062 0.708 | 0.60 | P5 | 1.90 |
| O34 | 0.87 | 0.979 0.875 0.069 | 0.62 | P10 | 1.92 |
| O35 | 0.87 | 0.771 0.000 0.458 | 0.63 | P11 | 1.91 |
| O33 | 0.87 | 0.667 0.703 0.569 | 0.59 | P9 | 1.91 |
| O10 | 0.87 | 0.667 0.203 0.083 | 0.62 | P2 | 1.89 |
| O20 | 0.87 | 0.125 0.438 0.778 | 0.59 | P8 | 1.87 |
| O18 | 0.87 | 0.875 0.547 0.208 | 0.59 | P6 | 1.88 |
| O24 | 0.87 | 0.771 0.484 0.958 | 0.60 | P8 | 1.90 |
| O30 | 0.87 | 0.542 0.844 0.153 | 0.61 | P10 | 1.96 |
| O23 | 0.87 | 0.979 0.641 0.444 | 0.59 | P7 | 1.91 |
| O7 | 0.87 | 0.792 0.266 0.347 | 0.59 | P11 | 1.87 |
| O29 | 0.87 | 0.125 0.766 0.653 | 0.57 | P1 | 1.89 |
| O32 | 0.87 | 0.792 0.797 0.764 | 0.63 | P12 | 1.90 |
| O6 | 0.87 | 0.208 0.203 0.222 | 0.62 | P2 | 1.93 |
| O19 | 0.87 | 0.458 0.609 0.292 | 0.60 | P3 | 1.90 |
| O21 | 0.87 | 0.000 0.375 0.569 | 0.64 | P5 | 1.92 |
| O17 | 0.87 | 0.458 0.438 0.653 | 0.57 | P9 | 1.86 |
| O12 | 0.87 | 0.104 0.109 0.972 | 0.60 | P4 | 1.90 |
| O36 | 0.87 | 0.396 0.844 0.944 | 0.59 | P12 | 1.97 |

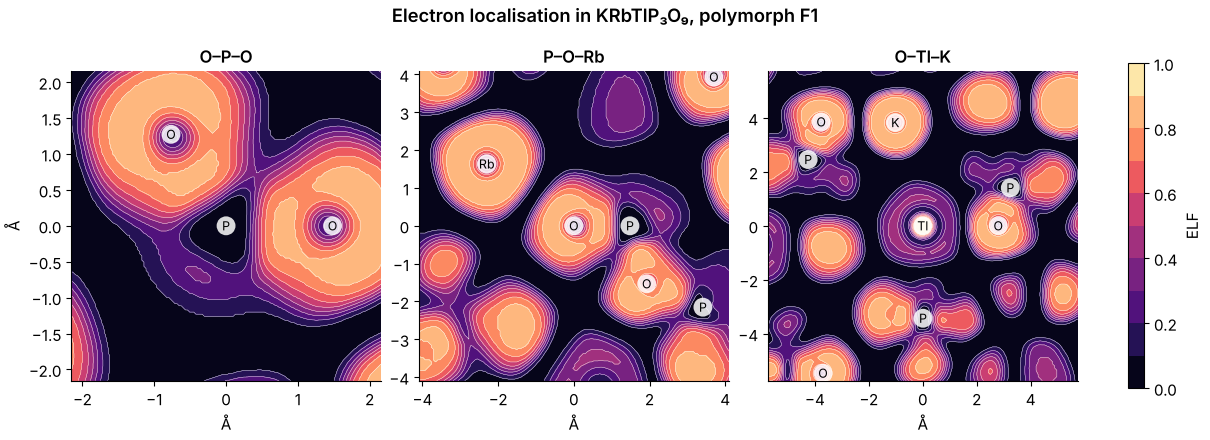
Ordering F1-1250 (P1). The electron localisation function of the valence electrons in planes through O–P–O, P–O–Rb and O–Tl–K. Atoms within 0.35 Å of a plane are labelled, and values inside their cores mean nothing. Any specks or ragged edges where the density is low are numerical noise.

VASP averages an electron's electrostatic energy in the smooth density over a small sphere round each nucleus. Between atoms of one element, a lower energy tends to bind the core electrons more tightly. It isn't a core level, which also feels exchange and correlation, and the true shape of the atom's own shells inside its sphere. So calculated core levels can split by more or less. These are VASP's values in eV, with the atoms in order of atomic number.

```
 average (electrostatic) potential at core
       1-122.8159       2-122.7372       3-122.7405       4-122.8327       5-120.7033
       6-120.6505       7-120.6568       8-120.8747       9-120.8031      10-120.6862
      11-120.6554      12-120.7716      13-122.8015      14-122.7551      15-122.7671
      16-122.8132      17-120.7987      18-120.6331      19-120.6247      20-120.7936
      21-120.6625      22-120.7035      23-120.6699      24-120.7904      25-122.8159
      26-122.7684      27-122.7462      28-122.8302      29-120.8139      30-120.7295
      31-120.6982      32-120.6811      33-120.6817      34-120.6665      35-120.7439
      36-120.7200      37-136.9680      38-136.8420      39-136.8065      40-136.9666
      41-136.8596      42-136.8427      43-136.8630      44-136.9391      45-136.8981
      46-136.8572      47-136.8674      48-136.8724      49 -82.2930      50 -82.1095
      51 -82.1719      52 -82.0503      53 -56.8292      54 -56.7506      55 -56.7287
      56 -56.8093      57 -54.9719      58 -55.0003      59 -55.0130      60 -54.8418
```

| Site | Energy at the core (eV) | Below the element's mean (eV) | Madelung potential of the Bader charges (V) | Of the nominal charges (V) |
| --- | --- | --- | --- | --- |
| K1 | -82.293 | +0.14 | -9.75 | -11.86 |
| Rb1 | -56.829 | +0.05 | -9.32 | -11.29 |
| K2 | -82.109 | -0.05 | -9.92 | -12.09 |
| Rb2 | -56.751 | -0.03 | -9.35 | -11.30 |
| K3 | -82.172 | +0.02 | -9.85 | -11.96 |
| Rb3 | -56.729 | -0.05 | -9.27 | -11.19 |
| Rb4 | -56.809 | +0.03 | -9.36 | -11.34 |
| K4 | -82.050 | -0.11 | -10.01 | -12.21 |
| Tl1 | -54.972 | +0.02 | -9.02 | -11.21 |
| Tl2 | -55.000 | +0.04 | -8.98 | -11.19 |
| Tl3 | -55.013 | +0.06 | -8.99 | -11.18 |
| Tl4 | -54.842 | -0.11 | -9.13 | -11.37 |
| P1 | -136.968 | +0.09 | -42.44 | -56.17 |
| P2 | -136.842 | -0.04 | -42.48 | -56.17 |
| P3 | -136.806 | -0.08 | -42.54 | -56.22 |
| P4 | -136.967 | +0.08 | -42.48 | -56.18 |
| P5 | -136.860 | -0.02 | -42.53 | -56.23 |
| P6 | -136.843 | -0.04 | -42.54 | -56.20 |
| P7 | -136.863 | -0.02 | -42.52 | -56.18 |
| P8 | -136.939 | +0.06 | -42.53 | -56.25 |
| P9 | -136.898 | +0.02 | -42.53 | -56.23 |
| P10 | -136.857 | -0.02 | -42.48 | -56.19 |
| P11 | -136.867 | -0.01 | -42.48 | -56.18 |
| P12 | -136.872 | -0.01 | -42.47 | -56.16 |
| O1 | -122.816 | +1.41 | +27.63 | +37.00 |
| O2 | -122.737 | +1.33 | +27.57 | +36.97 |
| O3 | -122.740 | +1.33 | +27.58 | +36.94 |
| O4 | -122.833 | +1.43 | +27.59 | +36.96 |
| O5 | -120.703 | -0.70 | +21.45 | +28.74 |
| O6 | -120.650 | -0.76 | +21.56 | +28.78 |
| O7 | -120.657 | -0.75 | +21.54 | +28.73 |
| O8 | -120.875 | -0.53 | +21.37 | +28.73 |
| O9 | -120.803 | -0.60 | +21.44 | +28.83 |
| O10 | -120.686 | -0.72 | +21.41 | +28.71 |
| O11 | -120.655 | -0.75 | +21.33 | +28.61 |
| O12 | -120.772 | -0.63 | +21.70 | +28.95 |
| O13 | -122.802 | +1.39 | +27.62 | +36.98 |
| O14 | -122.755 | +1.35 | +27.67 | +37.12 |
| O15 | -122.767 | +1.36 | +27.55 | +36.92 |
| O16 | -122.813 | +1.41 | +27.65 | +37.03 |
| O17 | -120.799 | -0.61 | +21.26 | +28.62 |
| O18 | -120.633 | -0.77 | +21.57 | +28.83 |
| O19 | -120.625 | -0.78 | +21.47 | +28.81 |
| O20 | -120.794 | -0.61 | +21.33 | +28.70 |
| O21 | -120.662 | -0.74 | +21.46 | +28.68 |
| O22 | -120.704 | -0.70 | +21.45 | +28.88 |
| O23 | -120.670 | -0.74 | +21.53 | +28.77 |
| O24 | -120.790 | -0.62 | +21.38 | +28.69 |
| O25 | -122.816 | +1.41 | +27.65 | +37.01 |
| O26 | -122.768 | +1.36 | +27.61 | +36.95 |
| O27 | -122.746 | +1.34 | +27.55 | +36.91 |
| O28 | -122.830 | +1.42 | +27.61 | +37.04 |
| O29 | -120.814 | -0.59 | +21.32 | +28.59 |
| O30 | -120.730 | -0.68 | +21.38 | +28.69 |
| O31 | -120.698 | -0.71 | +21.46 | +28.74 |
| O32 | -120.681 | -0.73 | +21.42 | +28.71 |
| O33 | -120.682 | -0.72 | +21.45 | +28.79 |
| O34 | -120.666 | -0.74 | +21.58 | +28.92 |
| O35 | -120.744 | -0.66 | +21.42 | +28.81 |
| O36 | -120.720 | -0.69 | +21.52 | +28.88 |

The Madelung potentials are Ewald sums over point charges at the other nuclei. A higher one binds electrons more tightly, but it leaves out the atom's own charge and the shapes of its neighbours, so it need not follow small shifts. Their energy, E = ½ Σ qV, is -27.36 eV per atom with the Bader charges and -48.15 with the nominal ones.

### Ordering F1-287 (P1)

The cell has 60 atoms, and these vectors in Å, which fix the axes x, y and z and all fractional coordinates: a₁ = (7.5424, -0.0318, 0.0204); a₂ = (0.5815, 10.4117, 0.0319); a₃ = (1.1661, 0.7966, 11.8357). The density is that of r²SCAN+rVV10 in VASP at 600 eV, on a 3×2×2 mesh of k-points, and is tabulated on a grid of 108×150×180 points.

```
       N       E                     dE             d eps       ncg     rms          rms(c)
DAV:   1    -0.760528018401E+03   -0.76053E+03   -0.16413E+01  7288   0.296E+01    0.468E+01
DAV:   2    -0.760486661027E+03    0.41357E-01   -0.55222E+00  6544   0.117E+01    0.372E+01
DAV:   3    -0.760448969629E+03    0.37691E-01   -0.45880E+00  7792   0.186E+01    0.732E+01
DAV:   4    -0.760090460963E+03    0.35851E+00   -0.27874E+00  6896   0.157E+01    0.112E+01
DAV:   5    -0.760094031595E+03   -0.35706E-02   -0.83980E-01  6848   0.349E+00    0.124E+01
DAV:   6    -0.760086398065E+03    0.76335E-02   -0.15202E-01  8056   0.179E+00    0.116E+01
DAV:   7    -0.760079384961E+03    0.70131E-02   -0.45736E-02  8176   0.102E+00    0.836E+00
DAV:   8    -0.760069880123E+03    0.95048E-02   -0.12014E-02  8176   0.632E-01    0.327E+00
DAV:   9    -0.760059998416E+03    0.98817E-02   -0.35595E-02  6568   0.873E-01    0.112E+01
DAV:  10    -0.760059606385E+03    0.39203E-03   -0.15814E-02  7240   0.516E-01    0.114E+01
DAV:  11    -0.760056707852E+03    0.28985E-02   -0.12843E-02  7584   0.492E-01    0.245E+00
DAV:  12    -0.760056720002E+03   -0.12150E-04   -0.45147E-03  6840   0.184E-01    0.732E-01
DAV:  13    -0.760056830451E+03   -0.11045E-03   -0.31695E-03  7904   0.225E-01    0.262E+00
DAV:  14    -0.760056670739E+03    0.15971E-03   -0.26244E-03  7648   0.258E-01    0.109E+00
DAV:  15    -0.760056614606E+03    0.56133E-04   -0.49669E-04  6608   0.105E-01    0.332E-01
DAV:  16    -0.760056588496E+03    0.26109E-04   -0.29856E-04  6856   0.665E-02    0.375E-01
DAV:  17    -0.760056594065E+03   -0.55688E-05   -0.33847E-05  3536   0.254E-02
   1 F= -.76005659E+03 E0= -.76005659E+03  d E =-.108322E-93
```

This is critic2's table, with the atoms in order of atomic number. Volumes are in bohr³, each of 0.14818 Å³. The last column has the valence electrons in each basin, and the columns cp, ncp and mult, which label the sites, aren't used. Nor are Pop and Lap, the sums of the whole density and its Laplacian, which the cusps spoil.

```
* Integrated atomic properties
# Integrable properties 1 to 4
# Id   cp   ncp   Name  Z   mult     Volume            Pop             Lap          electrons
  1    1    1      O    8   --   9.68698394E+01  9.75958376E+00 -4.92664567E-02  7.56596326E+00
  2    2    2      O    8   --   9.43845444E+01  9.60242435E+00 -5.18451074E-01  7.56921339E+00
  3    3    3      O    8   --   9.54767376E+01  9.56502770E+00  1.52705329E-01  7.56530678E+00
  4    4    4      O    8   --   9.57967287E+01  9.56468602E+00 -3.50751026E-01  7.56933101E+00
  5    5    5      O    8   --   1.25379775E+02  9.54700286E+00 -1.28823588E-01  7.51166106E+00
  6    6    6      O    8   --   1.21078312E+02  9.50683583E+00  3.42339577E-01  7.50805505E+00
  7    7    7      O    8   --   1.17439588E+02  9.63288031E+00 -3.28693007E-01  7.49966352E+00
  8    8    8      O    8   --   1.21821591E+02  9.62020129E+00  1.67533175E-02  7.51517876E+00
  9    9    9      O    8   --   1.23488660E+02  9.69999336E+00  8.47799543E-02  7.51120993E+00
  10   10   10     O    8   --   1.18096063E+02  9.51393353E+00  3.31771672E-02  7.50455777E+00
  11   11   11     O    8   --   1.18360670E+02  9.48348818E+00 -7.72531661E-03  7.50149522E+00
  12   12   12     O    8   --   1.21333903E+02  9.48067739E+00  3.51788457E-02  7.51026637E+00
  13   13   13     O    8   --   9.52989248E+01  9.54651049E+00 -1.03068108E-01  7.56740973E+00
  14   14   14     O    8   --   9.74794548E+01  9.56061108E+00 -2.59212970E-01  7.56800343E+00
  15   15   15     O    8   --   9.38366009E+01  9.53087529E+00  8.31239795E-02  7.56638524E+00
  16   16   16     O    8   --   9.67108236E+01  9.53785004E+00 -7.20394350E-02  7.56825930E+00
  17   17   17     O    8   --   1.18364503E+02  9.47192462E+00 -1.59787041E-01  7.50383031E+00
  18   18   18     O    8   --   1.12872277E+02  9.48735068E+00  6.63350311E-01  7.49566297E+00
  19   19   19     O    8   --   1.13653401E+02  9.45807035E+00 -4.80912778E-01  7.49808292E+00
  20   20   20     O    8   --   1.16402202E+02  9.47709474E+00  3.61212699E-01  7.50706334E+00
  21   21   21     O    8   --   1.15471215E+02  9.51300240E+00 -5.55952197E-02  7.49973205E+00
  22   22   22     O    8   --   1.17150509E+02  9.46035317E+00  7.24670185E-02  7.50302653E+00
  23   23   23     O    8   --   1.16374484E+02  9.48120274E+00  9.86487757E-02  7.49917273E+00
  24   24   24     O    8   --   1.16638992E+02  9.46279316E+00 -1.30298125E-01  7.50297504E+00
  25   25   25     O    8   --   9.51305967E+01  9.58310567E+00 -9.67320477E-02  7.56679135E+00
  26   26   26     O    8   --   9.29609833E+01  9.53759793E+00 -2.28786887E-01  7.56988889E+00
  27   27   27     O    8   --   9.76231576E+01  9.55183670E+00 -1.75166149E-01  7.56550686E+00
  28   28   28     O    8   --   9.74913578E+01  9.66794990E+00 -2.86493176E-01  7.56622510E+00
  29   29   29     O    8   --   1.21115347E+02  9.56819108E+00  8.00929735E-02  7.51048644E+00
  30   30   30     O    8   --   1.20148797E+02  9.49975663E+00  2.83304470E-01  7.50742504E+00
  31   31   31     O    8   --   1.23815183E+02  9.62374279E+00  1.10868807E-01  7.51052006E+00
  32   32   32     O    8   --   1.20259078E+02  9.52662756E+00  5.81288175E-02  7.51525382E+00
  33   33   33     O    8   --   1.14947892E+02  9.56405998E+00 -1.81781344E-01  7.50378291E+00
  34   34   34     O    8   --   1.19571767E+02  9.49847487E+00  1.41437449E-01  7.51098969E+00
  35   35   35     O    8   --   1.24161276E+02  9.61137976E+00 -8.35196321E-02  7.50890065E+00
  36   36   36     O    8   --   1.20278394E+02  9.54257165E+00 -1.31717417E-01  7.50585531E+00
  37   37   37     P    15  --   2.14698372E+01  1.11801185E+01  3.04778570E-01  1.29938239E+00
  38   38   38     P    15  --   2.15577263E+01  1.22684852E+01  2.19477338E-01  1.29769887E+00
  39   39   39     P    15  --   2.12320734E+01  1.18121068E+01  4.11427734E-01  1.29708679E+00
  40   40   40     P    15  --   2.14887739E+01  1.14143026E+01  8.04432224E-02  1.29590009E+00
  41   41   41     P    15  --   2.15321425E+01  1.08936055E+01  6.18701816E-02  1.29906539E+00
  42   42   42     P    15  --   2.13658225E+01  1.10738483E+01 -2.81983751E-01  1.29448287E+00
  43   43   43     P    15  --   2.15186490E+01  1.09463236E+01  3.86053425E-02  1.30198653E+00
  44   44   44     P    15  --   2.13790384E+01  1.08556846E+01 -4.08689471E-01  1.29395989E+00
  45   45   45     P    15  --   2.12099532E+01  1.18001320E+01  7.87173862E-01  1.29956518E+00
  46   46   46     P    15  --   2.12108267E+01  1.09681626E+01 -2.67230559E-01  1.29240019E+00
  47   47   47     P    15  --   2.15577117E+01  1.11101638E+01  4.82021366E-01  1.29868450E+00
  48   48   48     P    15  --   2.14380063E+01  1.08098178E+01  8.19412802E-02  1.29732541E+00
  49   49   49     K    19  --   1.36812109E+02  2.13052153E+01 -1.15800912E-01  8.10668657E+00
  50   50   50     K    19  --   1.35252402E+02  1.80581666E+01 -1.67966610E-01  8.10915869E+00
  51   51   51     K    19  --   1.37405674E+02  1.75809641E+01 -9.14586679E-02  8.10590959E+00
  52   52   52     K    19  --   1.35468206E+02  1.75662225E+01 -7.16426491E-02  8.10869733E+00
  53   53   53     Rb   37  --   1.70735056E+02  3.45167998E+01  1.70664340E-01  8.10721798E+00
  54   54   54     Rb   37  --   1.70062174E+02  3.48946041E+01  3.03666735E-01  8.10742180E+00
  55   55   55     Rb   37  --   1.72514762E+02  3.54660167E+01  2.38699873E-01  8.10545295E+00
  56   56   56     Rb   37  --   1.70755246E+02  3.50275987E+01 -1.53342956E-01  8.10557276E+00
  57   57   57     Tl   81  --   1.96382155E+02  7.38097280E+01 -3.05637151E-01  1.41544125E+01
  58   58   58     Tl   81  --   1.96320355E+02  7.76705170E+01  3.13523739E-01  1.41553835E+01
  59   59   59     Tl   81  --   1.92805512E+02  7.64730214E+01 -4.80119800E-01  1.41568511E+01
  60   60   60     Tl   81  --   1.92057693E+02  7.28445341E+01  6.08302521E-02  1.41565673E+01
------------------------------------------------------------------------------------------------
  Sum                            6.27081553E+03  9.94085807E+02 -2.41195952E-13  4.08000002E+02
```

critic2 took 15.1 s, reading the grids included, with 16 threads (AMD EPYC).

The basins hold 408.001 of the cell's 408 valence electrons, and fill 929.24 of its 929.24 Å³. An atom's charge is the valence count that the calculation gives it, less the electrons N in its basin. Its radius is that of a sphere of the basin's volume.

| Site | Atoms | Fractional position | Valence | N | Charge (e) | Volume (Å³) | Radius (Å) |
| --- | --- | --- | --- | --- | --- | --- | --- |
| K1 | 1 | 0.536 0.193 0.590 | 9 | 8.107 | +0.893 | 20.27 | 1.69 |
| Rb1 | 1 | 0.739 0.044 0.908 | 9 | 8.107 | +0.893 | 25.30 | 1.82 |
| K2 | 1 | 0.135 0.139 0.411 | 9 | 8.109 | +0.891 | 20.04 | 1.69 |
| Rb2 | 1 | 0.392 0.372 0.915 | 9 | 8.107 | +0.893 | 25.20 | 1.82 |
| K3 | 1 | 0.265 0.954 0.091 | 9 | 8.106 | +0.894 | 20.36 | 1.69 |
| K4 | 1 | 0.859 0.856 0.593 | 9 | 8.109 | +0.891 | 20.07 | 1.69 |
| Rb3 | 1 | 0.062 0.709 0.906 | 9 | 8.105 | +0.895 | 25.56 | 1.83 |
| Rb4 | 1 | 0.465 0.806 0.409 | 9 | 8.106 | +0.894 | 25.30 | 1.82 |
| Tl1 | 1 | 0.930 0.291 0.096 | 15 | 14.154 | +0.846 | 29.10 | 1.91 |
| Tl2 | 1 | 0.598 0.625 0.089 | 15 | 14.155 | +0.845 | 29.09 | 1.91 |
| Tl3 | 1 | 0.199 0.521 0.589 | 15 | 14.157 | +0.843 | 28.57 | 1.90 |
| Tl4 | 1 | 0.800 0.477 0.413 | 15 | 14.157 | +0.843 | 28.46 | 1.89 |
| P1 | 1 | 0.283 0.899 0.673 | 5 | 1.299 | +3.701 | 3.18 | 0.91 |
| P2 | 1 | 0.454 0.213 0.185 | 5 | 1.298 | +3.702 | 3.19 | 0.91 |
| P3 | 1 | 0.387 0.432 0.322 | 5 | 1.297 | +3.703 | 3.15 | 0.91 |
| P4 | 1 | 0.222 0.108 0.819 | 5 | 1.296 | +3.704 | 3.18 | 0.91 |
| P5 | 1 | 0.957 0.224 0.674 | 5 | 1.299 | +3.701 | 3.19 | 0.91 |
| P6 | 1 | 0.123 0.558 0.184 | 5 | 1.294 | +3.705 | 3.17 | 0.91 |
| P7 | 1 | 0.042 0.776 0.323 | 5 | 1.302 | +3.698 | 3.19 | 0.91 |
| P8 | 1 | 0.877 0.436 0.819 | 5 | 1.294 | +3.706 | 3.17 | 0.91 |
| P9 | 1 | 0.612 0.560 0.679 | 5 | 1.300 | +3.700 | 3.14 | 0.91 |
| P10 | 1 | 0.789 0.891 0.176 | 5 | 1.292 | +3.708 | 3.14 | 0.91 |
| P11 | 1 | 0.724 0.101 0.325 | 5 | 1.299 | +3.701 | 3.19 | 0.91 |
| P12 | 1 | 0.542 0.777 0.818 | 5 | 1.297 | +3.703 | 3.18 | 0.91 |
| O1 | 1 | 0.480 0.866 0.711 | 6 | 7.566 | -1.566 | 14.35 | 1.51 |
| O2 | 1 | 0.484 0.358 0.217 | 6 | 7.569 | -1.569 | 13.99 | 1.49 |
| O3 | 1 | 0.187 0.462 0.287 | 6 | 7.565 | -1.565 | 14.15 | 1.50 |
| O4 | 1 | 0.183 0.968 0.780 | 6 | 7.569 | -1.569 | 14.20 | 1.50 |
| O5 | 1 | 0.869 0.101 0.670 | 6 | 7.512 | -1.512 | 18.58 | 1.64 |
| O6 | 1 | 0.261 0.191 0.187 | 6 | 7.508 | -1.508 | 17.94 | 1.62 |
| O7 | 1 | 0.814 0.226 0.323 | 6 | 7.500 | -1.500 | 17.40 | 1.61 |
| O8 | 1 | 0.417 0.126 0.812 | 6 | 7.515 | -1.515 | 18.05 | 1.63 |
| O9 | 1 | 0.306 0.992 0.572 | 6 | 7.511 | -1.511 | 18.30 | 1.63 |
| O10 | 1 | 0.575 0.195 0.080 | 6 | 7.505 | -1.505 | 17.50 | 1.61 |
| O11 | 1 | 0.371 0.344 0.426 | 6 | 7.502 | -1.502 | 17.54 | 1.61 |
| O12 | 1 | 0.108 0.125 0.926 | 6 | 7.510 | -1.510 | 17.98 | 1.63 |
| O13 | 1 | 0.153 0.202 0.716 | 6 | 7.567 | -1.567 | 14.12 | 1.50 |
| O14 | 1 | 0.153 0.699 0.223 | 6 | 7.568 | -1.568 | 14.44 | 1.51 |
| O15 | 1 | 0.846 0.796 0.281 | 6 | 7.566 | -1.566 | 13.91 | 1.49 |
| O16 | 1 | 0.847 0.296 0.777 | 6 | 7.568 | -1.568 | 14.33 | 1.51 |
| O17 | 1 | 0.523 0.436 0.677 | 6 | 7.504 | -1.504 | 17.54 | 1.61 |
| O18 | 1 | 0.929 0.538 0.183 | 6 | 7.496 | -1.496 | 16.73 | 1.59 |
| O19 | 1 | 0.479 0.556 0.320 | 6 | 7.498 | -1.498 | 16.84 | 1.59 |
| O20 | 1 | 0.070 0.457 0.818 | 6 | 7.507 | -1.507 | 17.25 | 1.60 |
| O21 | 1 | 0.979 0.313 0.571 | 6 | 7.500 | -1.500 | 17.11 | 1.60 |
| O22 | 1 | 0.246 0.543 0.080 | 6 | 7.503 | -1.503 | 17.36 | 1.61 |
| O23 | 1 | 0.021 0.691 0.429 | 6 | 7.499 | -1.499 | 17.24 | 1.60 |
| O24 | 1 | 0.755 0.450 0.923 | 6 | 7.503 | -1.503 | 17.28 | 1.60 |
| O25 | 1 | 0.811 0.533 0.717 | 6 | 7.567 | -1.567 | 14.10 | 1.50 |
| O26 | 1 | 0.820 0.031 0.218 | 6 | 7.570 | -1.570 | 13.78 | 1.49 |
| O27 | 1 | 0.522 0.126 0.291 | 6 | 7.566 | -1.566 | 14.47 | 1.51 |
| O28 | 1 | 0.508 0.633 0.784 | 6 | 7.566 | -1.566 | 14.45 | 1.51 |
| O29 | 1 | 0.187 0.779 0.667 | 6 | 7.511 | -1.511 | 17.95 | 1.62 |
| O30 | 1 | 0.595 0.874 0.170 | 6 | 7.507 | -1.507 | 17.80 | 1.62 |
| O31 | 1 | 0.130 0.900 0.321 | 6 | 7.511 | -1.511 | 18.35 | 1.64 |
| O32 | 1 | 0.736 0.794 0.817 | 6 | 7.515 | -1.515 | 17.82 | 1.62 |
| O33 | 1 | 0.631 0.651 0.577 | 6 | 7.504 | -1.504 | 17.03 | 1.60 |
| O34 | 1 | 0.919 0.875 0.075 | 6 | 7.511 | -1.511 | 17.72 | 1.62 |
| O35 | 1 | 0.713 0.014 0.429 | 6 | 7.509 | -1.509 | 18.40 | 1.64 |
| O36 | 1 | 0.419 0.799 0.921 | 6 | 7.506 | -1.506 | 17.82 | 1.62 |

For an error bar the charges were found again in r²SCAN with lighter settings: 500 eV, a 2×1×1 mesh, a grid of 90×128×144 points and no rVV10.

```
* Integrated atomic properties
# Integrable properties 1 to 4
# Id   cp   ncp   Name  Z   mult     Volume            Pop             Lap          electrons
  1    1    1      O    8   --   9.67457227E+01  9.54755661E+00 -5.26304611E-01  7.56060893E+00
  2    2    2      O    8   --   9.46483579E+01  9.53231300E+00  3.97327669E-01  7.56651440E+00
  3    3    3      O    8   --   9.54678152E+01  9.61967387E+00  3.68659417E-01  7.56022241E+00
  4    4    4      O    8   --   9.59590932E+01  9.51054948E+00  6.24909756E-01  7.56590261E+00
  5    5    5      O    8   --   1.25388455E+02  9.47794608E+00  4.80187479E-01  7.50549176E+00
  6    6    6      O    8   --   1.21014702E+02  9.44415839E+00 -8.16577039E-01  7.50308991E+00
  7    7    7      O    8   --   1.17433108E+02  9.47004501E+00 -8.99783262E-02  7.49351573E+00
  8    8    8      O    8   --   1.21821022E+02  9.52330158E+00 -1.91806969E+00  7.50908181E+00
  9    9    9      O    8   --   1.23048000E+02  9.44351141E+00  3.93955386E-01  7.50305270E+00
  10   10   10     O    8   --   1.17713720E+02  9.46650681E+00  3.60287617E-01  7.49656331E+00
  11   11   11     O    8   --   1.18119111E+02  9.45377277E+00  2.03516753E-01  7.49381564E+00
  12   12   12     O    8   --   1.21011294E+02  9.51684535E+00 -2.01597092E-01  7.50309963E+00
  13   13   13     O    8   --   9.53323605E+01  9.69350057E+00  9.23767826E-01  7.56260104E+00
  14   14   14     O    8   --   9.76876585E+01  9.54885440E+00  9.37777124E-02  7.56524830E+00
  15   15   15     O    8   --   9.38799436E+01  9.57924444E+00  6.80251050E-01  7.56102298E+00
  16   16   16     O    8   --   9.68972258E+01  9.71816452E+00  9.07208902E-01  7.56505486E+00
  17   17   17     O    8   --   1.18392210E+02  9.49792577E+00  3.62369933E-01  7.49814034E+00
  18   18   18     O    8   --   1.12806852E+02  9.43854072E+00 -6.15092679E-01  7.48830058E+00
  19   19   19     O    8   --   1.13641578E+02  9.78573954E+00  5.96038468E-01  7.49239853E+00
  20   20   20     O    8   --   1.16304830E+02  9.44021860E+00 -1.63456307E+00  7.50006142E+00
  21   21   21     O    8   --   1.15107698E+02  9.71293025E+00 -5.25768278E-01  7.49231994E+00
  22   22   22     O    8   --   1.16721626E+02  9.42670421E+00 -1.85423535E+00  7.49500879E+00
  23   23   23     O    8   --   1.16031337E+02  9.49948425E+00 -2.51662536E-01  7.49140732E+00
  24   24   24     O    8   --   1.16204372E+02  9.53776683E+00 -4.98622830E-01  7.49510325E+00
  25   25   25     O    8   --   9.50664644E+01  9.61788048E+00  3.61479375E-01  7.56159158E+00
  26   26   26     O    8   --   9.31619474E+01  9.59903575E+00  1.72145458E-01  7.56648136E+00
  27   27   27     O    8   --   9.75993047E+01  9.93188832E+00  2.52942328E-01  7.56032054E+00
  28   28   28     O    8   --   9.77027765E+01  9.68617345E+00 -1.04422163E+00  7.56329619E+00
  29   29   29     O    8   --   1.21094328E+02  9.58178122E+00  1.28185355E+00  7.50453800E+00
  30   30   30     O    8   --   1.20093259E+02  9.43955564E+00  9.24749852E-01  7.50118433E+00
  31   31   31     O    8   --   1.23852165E+02  9.52869649E+00 -2.59196370E-01  7.50444227E+00
  32   32   32     O    8   --   1.20215620E+02  9.44716702E+00 -2.97458159E-01  7.50813649E+00
  33   33   33     O    8   --   1.14732909E+02  9.49285055E+00  4.85157903E-03  7.49618779E+00
  34   34   34     O    8   --   1.19213120E+02  9.52018195E+00 -1.17275400E-01  7.50316363E+00
  35   35   35     O    8   --   1.23867917E+02  9.58157963E+00 -4.65013497E-01  7.50160129E+00
  36   36   36     O    8   --   1.19912016E+02  9.47785445E+00  1.40393507E-01  7.49827045E+00
  37   37   37     P    15  --   2.17947678E+01  1.11686923E+01 -4.27584903E-01  1.31914525E+00
  38   38   38     P    15  --   2.17989465E+01  1.08796436E+01  3.65790317E-01  1.31436008E+00
  39   39   39     P    15  --   2.15303528E+01  1.08814382E+01 -3.44813032E-01  1.31687386E+00
  40   40   40     P    15  --   2.17341989E+01  1.26480584E+01  1.73235309E+00  1.31357240E+00
  41   41   41     P    15  --   2.18555615E+01  1.18641808E+01 -9.38148201E-01  1.31881757E+00
  42   42   42     P    15  --   2.16359502E+01  1.07956776E+01  6.95670961E-01  1.31346460E+00
  43   43   43     P    15  --   2.18435591E+01  1.09170333E+01 -4.09355572E-01  1.32203269E+00
  44   44   44     P    15  --   2.16399810E+01  1.29750610E+01  1.22564334E+00  1.31284233E+00
  45   45   45     P    15  --   2.15179162E+01  1.17734901E+01 -1.11153001E+00  1.31956291E+00
  46   46   46     P    15  --   2.14647548E+01  1.20389667E+01  1.24532774E+00  1.31072541E+00
  47   47   47     P    15  --   2.18632419E+01  1.27938293E+01 -1.97696859E-01  1.31786315E+00
  48   48   48     P    15  --   2.16948136E+01  1.10234702E+01  1.02211792E+00  1.31627840E+00
  49   49   49     K    19  --   1.36967080E+02  1.83140645E+01 -2.58891679E-01  8.10593025E+00
  50   50   50     K    19  --   1.35311694E+02  1.98379488E+01  1.51787163E-01  8.10829245E+00
  51   51   51     K    19  --   1.37504144E+02  2.04407020E+01 -2.31678018E-01  8.10489960E+00
  52   52   52     K    19  --   1.35652075E+02  1.71049924E+01  4.62597623E-02  8.10820575E+00
  53   53   53     Rb   37  --   1.70757153E+02  3.43861579E+01 -4.14514937E-02  8.10647251E+00
  54   54   54     Rb   37  --   1.70057715E+02  3.45191426E+01  5.10281576E-01  8.10643657E+00
  55   55   55     Rb   37  --   1.72569380E+02  3.43669628E+01  5.80805835E-01  8.10465208E+00
  56   56   56     Rb   37  --   1.70765656E+02  3.94644846E+01 -2.39538589E-01  8.10460533E+00
  57   57   57     Tl   81  --   1.96229874E+02  7.81683012E+01  4.09696085E-01  1.41535171E+01
  58   58   58     Tl   81  --   1.96226533E+02  9.64975095E+01 -1.34266825E+00  1.41544450E+01
  59   59   59     Tl   81  --   1.92647391E+02  8.48338889E+01 -1.45930341E+00  1.41551289E+01
  60   60   60     Tl   81  --   1.91862875E+02  7.64429541E+01  6.01889154E-01  1.41550418E+01
------------------------------------------------------------------------------------------------
  Sum                            6.27081553E+03  1.03792655E+03 -9.57867119E-12  4.08000006E+02
```

critic2 took 7.4 s, reading the grids included, with 16 threads (AMD EPYC).

Then they were found with those settings in the hybrid HSE06.

```
       N       E                     dE             d eps       ncg     rms          rms(c)
DAV:   1    -0.501418896415E+03   -0.50142E+03   -0.52595E+00  1096   0.844E+00    0.716E+00
DAV:   2    -0.501479558694E+03   -0.60662E-01   -0.51540E-01  1624   0.306E+00    0.820E+00
DAV:   3    -0.501479034086E+03    0.52461E-03   -0.75800E-02  1632   0.103E+00    0.717E+00
DAV:   4    -0.501477940330E+03    0.10938E-02   -0.17456E-02  1240   0.476E-01    0.568E+00
DAV:   5    -0.501476841943E+03    0.10984E-02   -0.46893E-03   640   0.258E-01    0.452E+00
DAV:   6    -0.501476109869E+03    0.73207E-03   -0.24094E-03   640   0.223E-01    0.349E+00
DAV:   7    -0.501475718363E+03    0.39151E-03   -0.16165E-03   592   0.215E-01    0.268E+00
DAV:   8    -0.501475531719E+03    0.18664E-03   -0.11360E-03   544   0.209E-01    0.200E+00
DAV:   9    -0.501475477305E+03    0.54415E-04   -0.98042E-04   520   0.192E-01    0.149E+00
DAV:  10    -0.501475489422E+03   -0.12117E-04   -0.83863E-04   536   0.176E-01    0.111E+00
DAV:  11    -0.501475523757E+03   -0.34335E-04   -0.65978E-04   512   0.160E-01    0.824E-01
DAV:  12    -0.501475563767E+03   -0.40010E-04   -0.52548E-04   496   0.140E-01    0.611E-01
DAV:  13    -0.501475599540E+03   -0.35773E-04   -0.40061E-04   496   0.126E-01    0.450E-01
DAV:  14    -0.501475629035E+03   -0.29496E-04   -0.30643E-04   496   0.107E-01
   1 F= -.50147563E+03 E0= -.50147563E+03  d E =-.524973E-41
```

```
* Integrated atomic properties
# Integrable properties 1 to 4
# Id   cp   ncp   Name  Z   mult     Volume            Pop             Lap          electrons
  1    1    1      O    8   --   9.67080523E+01  9.54343862E+00 -5.59405639E-01  7.55621876E+00
  2    2    2      O    8   --   9.47022751E+01  9.52941493E+00  3.85875887E-01  7.56364233E+00
  3    3    3      O    8   --   9.55225906E+01  9.61688378E+00  3.47067859E-01  7.55757485E+00
  4    4    4      O    8   --   9.59159611E+01  9.50633881E+00  5.94849485E-01  7.56133806E+00
  5    5    5      O    8   --   1.25321163E+02  9.47748300E+00  5.08219900E-01  7.50460673E+00
  6    6    6      O    8   --   1.21057722E+02  9.44590545E+00 -8.20440617E-01  7.50482392E+00
  7    7    7      O    8   --   1.17616093E+02  9.47417327E+00 -8.36322465E-02  7.49764895E+00
  8    8    8      O    8   --   1.21739562E+02  9.52276763E+00 -1.93616856E+00  7.50818014E+00
  9    9    9      O    8   --   1.22949544E+02  9.44283706E+00  3.90277782E-01  7.50195414E+00
  10   10   10     O    8   --   1.17779778E+02  9.46875609E+00  3.94745808E-01  7.49873502E+00
  11   11   11     O    8   --   1.18219387E+02  9.45642476E+00  2.05417856E-01  7.49641530E+00
  12   12   12     O    8   --   1.21044863E+02  9.51838958E+00 -2.08974481E-01  7.50436975E+00
  13   13   13     O    8   --   9.53135658E+01  9.68952083E+00  9.57342916E-01  7.55843053E+00
  14   14   14     O    8   --   9.76755527E+01  9.54494747E+00  9.91492981E-02  7.56143636E+00
  15   15   15     O    8   --   9.38734948E+01  9.57554510E+00  6.78406272E-01  7.55729019E+00
  16   16   16     O    8   --   9.68615179E+01  9.71398521E+00  9.19195433E-01  7.56082425E+00
  17   17   17     O    8   --   1.18527632E+02  9.50074868E+00  3.85365566E-01  7.50092918E+00
  18   18   18     O    8   --   1.13140958E+02  9.44571091E+00 -6.29768914E-01  7.49556454E+00
  19   19   19     O    8   --   1.13893895E+02  9.79089397E+00  4.25610189E-01  7.49775759E+00
  20   20   20     O    8   --   1.16407127E+02  9.44282564E+00 -1.78812418E+00  7.50262310E+00
  21   21   21     O    8   --   1.15247891E+02  9.71703667E+00 -5.18235414E-01  7.49639838E+00
  22   22   22     O    8   --   1.16829480E+02  9.42973617E+00 -1.99023876E+00  7.49809573E+00
  23   23   23     O    8   --   1.16180758E+02  9.50361629E+00 -2.56519327E-01  7.49551803E+00
  24   24   24     O    8   --   1.16386429E+02  9.54211737E+00 -4.68815435E-01  7.49950918E+00
  25   25   25     O    8   --   9.51070924E+01  9.61485178E+00  3.88530180E-01  7.55857747E+00
  26   26   26     O    8   --   9.31795440E+01  9.59573630E+00  1.61167796E-01  7.56317521E+00
  27   27   27     O    8   --   9.75679846E+01  9.92766519E+00  2.74130079E-01  7.55626143E+00
  28   28   28     O    8   --   9.76916636E+01  9.68243249E+00 -1.18428714E+00  7.55953660E+00
  29   29   29     O    8   --   1.21126550E+02  9.58306891E+00  1.25286600E+00  7.50561414E+00
  30   30   30     O    8   --   1.20197507E+02  9.44208034E+00  7.61533668E-01  7.50364750E+00
  31   31   31     O    8   --   1.23798077E+02  9.52813443E+00 -2.68822712E-01  7.50383903E+00
  32   32   32     O    8   --   1.20173315E+02  9.44712447E+00 -3.29051624E-01  7.50781133E+00
  33   33   33     O    8   --   1.14813870E+02  9.49539358E+00 -1.08212350E-02  7.49863249E+00
  34   34   34     O    8   --   1.19174753E+02  9.52027944E+00 -1.32480347E-01  7.50314955E+00
  35   35   35     O    8   --   1.23782406E+02  9.58123047E+00 -4.59437279E-01  7.50107895E+00
  36   36   36     O    8   --   1.19970176E+02  9.47975474E+00  2.02220859E-01  7.49997504E+00
  37   37   37     P    15  --   2.17869033E+01  1.11783405E+01 -4.29440805E-01  1.32858638E+00
  38   38   38     P    15  --   2.17725931E+01  1.08886077E+01  3.69408888E-01  1.32330035E+00
  39   39   39     P    15  --   2.15349182E+01  1.08913533E+01 -3.50183979E-01  1.32687636E+00
  40   40   40     P    15  --   2.17125495E+01  1.26572724E+01  1.76075158E+00  1.32257736E+00
  41   41   41     P    15  --   2.18440390E+01  1.18738603E+01 -9.12010178E-01  1.32836056E+00
  42   42   42     P    15  --   2.16224842E+01  1.08050550E+01  7.03265267E-01  1.32294253E+00
  43   43   43     P    15  --   2.18282861E+01  1.09263294E+01 -3.97396910E-01  1.33129262E+00
  44   44   44     P    15  --   2.16255743E+01  1.29845058E+01  1.26817276E+00  1.32225352E+00
  45   45   45     P    15  --   2.15254537E+01  1.17832763E+01 -1.10048632E+00  1.32932645E+00
  46   46   46     P    15  --   2.14586945E+01  1.20484343E+01  1.25721569E+00  1.32009113E+00
  47   47   47     P    15  --   2.18481176E+01  1.28033978E+01 -2.09406419E-01  1.32727899E+00
  48   48   48     P    15  --   2.16816408E+01  1.10326875E+01  9.86808466E-01  1.32539316E+00
  49   49   49     K    19  --   1.37213628E+02  1.83114121E+01 -2.81506969E-01  8.10321925E+00
  50   50   50     K    19  --   1.35530569E+02  1.98352937E+01  1.12962168E-01  8.10562071E+00
  51   51   51     K    19  --   1.37767137E+02  2.04382289E+01 -2.25597526E-01  8.10239464E+00
  52   52   52     K    19  --   1.35876721E+02  1.71021785E+01  4.54411930E-02  8.10536959E+00
  53   53   53     Rb   37  --   1.70897948E+02  3.43831678E+01 -2.05740087E-02  8.10303413E+00
  54   54   54     Rb   37  --   1.70212314E+02  3.45163469E+01  4.78574518E-01  8.10386623E+00
  55   55   55     Rb   37  --   1.72738038E+02  3.43641689E+01  5.67618207E-01  8.10183201E+00
  56   56   56     Rb   37  --   1.70923559E+02  3.94615155E+01 -1.13230099E-01  8.10169609E+00
  57   57   57     Tl   81  --   1.95473473E+02  7.81436109E+01  3.30829010E-01  1.41298344E+01
  58   58   58     Tl   81  --   1.95466914E+02  9.64726068E+01 -7.69458237E-01  1.41307381E+01
  59   59   59     Tl   81  --   1.91876352E+02  8.48091813E+01 -1.31442862E+00  1.41313506E+01
  60   60   60     Tl   81  --   1.91099397E+02  7.64184271E+01  5.55923390E-01  1.41315873E+01
------------------------------------------------------------------------------------------------
  Sum                            6.27081553E+03  1.03792651E+03 -1.11000098E-11  4.08000006E+02
```

The error bar is the root of the sum of the squares of the two changes in each element's mean. It covers the settings and the choice between these two functionals, and not the choice of how to divide space.

| Element | First run (e) | Lighter settings (e) | HSE06 (e) | ± |
| --- | --- | --- | --- | --- |
| Rb | +0.894 | +0.894 | +0.897 | 0.003 |
| K | +0.892 | +0.893 | +0.896 | 0.003 |
| Tl | +0.844 | +0.846 | +0.869 | 0.024 |
| P | +3.703 | +3.684 | +3.674 | 0.021 |
| O | -1.526 | -1.520 | -1.521 | 0.006 |

Hirshfeld's rule divides space otherwise. It shares the density at each point among the atoms in proportion to their free, neutral densities, and usually gives smaller charges. Here it was applied to the smooth valence density of the first run.

```
* Integrated atomic properties
# Integrable properties 1 to 4
# Id   cp   ncp   Name  Z   mult     Volume            Pop             Lap          electrons
  1    1    1      O    8   --   5.67668631E+01  8.35339109E+00 -3.07114694E+00  6.14785577E+00
  2    2    2      O    8   --   5.66748233E+01  8.20679084E+00 -2.97727080E+00  6.16117677E+00
  3    3    3      O    8   --   5.70209185E+01  8.17213731E+00 -2.98108033E+00  6.16011169E+00
  4    4    4      O    8   --   5.66969600E+01  8.15653543E+00 -3.01853365E+00  6.14921163E+00
  5    5    5      O    8   --   7.25299334E+01  8.35884593E+00 -2.37693353E+00  6.31325699E+00
  6    6    6      O    8   --   7.11027736E+01  8.32447401E+00 -2.34134282E+00  6.31514670E+00
  7    7    7      O    8   --   6.91004871E+01  8.45294829E+00 -2.39900677E+00  6.30878264E+00
  8    8    8      O    8   --   7.13966703E+01  8.43768529E+00 -2.37679818E+00  6.32220665E+00
  9    9    9      O    8   --   7.17900163E+01  8.51522176E+00 -2.39872455E+00  6.31627423E+00
  10   10   10     O    8   --   7.01353906E+01  8.33697995E+00 -2.34840870E+00  6.31689588E+00
  11   11   11     O    8   --   7.09688480E+01  8.30851907E+00 -2.32067670E+00  6.31594317E+00
  12   12   12     O    8   --   7.12584786E+01  8.29456489E+00 -2.36877431E+00  6.31353319E+00
  13   13   13     O    8   --   5.65790961E+01  8.14240401E+00 -3.01460535E+00  6.15109746E+00
  14   14   14     O    8   --   5.75419081E+01  8.16138991E+00 -2.99793690E+00  6.15678880E+00
  15   15   15     O    8   --   5.66741553E+01  8.13476846E+00 -2.98339014E+00  6.15815318E+00
  16   16   16     O    8   --   5.72598509E+01  8.13796625E+00 -3.00235419E+00  6.15638637E+00
  17   17   17     O    8   --   7.07091818E+01  8.29444737E+00 -2.33261640E+00  6.31568409E+00
  18   18   18     O    8   --   6.73781116E+01  8.30798764E+00 -2.37613826E+00  6.30499045E+00
  19   19   19     O    8   --   6.84738264E+01  8.28601255E+00 -2.33982848E+00  6.31498733E+00
  20   20   20     O    8   --   6.97653209E+01  8.30214334E+00 -2.34955355E+00  6.32125287E+00
  21   21   21     O    8   --   6.81382574E+01  8.33051165E+00 -2.39909597E+00  6.30617479E+00
  22   22   22     O    8   --   6.99939036E+01  8.28685979E+00 -2.34786900E+00  6.31872342E+00
  23   23   23     O    8   --   6.88914997E+01  8.29905619E+00 -2.37977008E+00  6.30601553E+00
  24   24   24     O    8   --   6.92888106E+01  8.28374136E+00 -2.37197664E+00  6.31291735E+00
  25   25   25     O    8   --   5.65397256E+01  8.18335927E+00 -3.00780741E+00  6.15471890E+00
  26   26   26     O    8   --   5.52638835E+01  8.12955659E+00 -3.01782361E+00  6.14947991E+00
  27   27   27     O    8   --   5.73394877E+01  8.14775386E+00 -3.00896476E+00  6.14953009E+00
  28   28   28     O    8   --   5.78774762E+01  8.27218371E+00 -3.01233008E+00  6.15866536E+00
  29   29   29     O    8   --   7.08967599E+01  8.38382768E+00 -2.38442522E+00  6.31543653E+00
  30   30   30     O    8   --   7.08193834E+01  8.31513792E+00 -2.37394668E+00  6.31228252E+00
  31   31   31     O    8   --   7.22401120E+01  8.43965021E+00 -2.37744429E+00  6.31619623E+00
  32   32   32     O    8   --   7.12731951E+01  8.34811231E+00 -2.35800994E+00  6.32621269E+00
  33   33   33     O    8   --   6.95970060E+01  8.39118192E+00 -2.34236323E+00  6.32017911E+00
  34   34   34     O    8   --   7.13276837E+01  8.32266376E+00 -2.35068997E+00  6.32471323E+00
  35   35   35     O    8   --   7.23268735E+01  8.42491994E+00 -2.38136054E+00  6.31219496E+00
  36   36   36     O    8   --   7.09956117E+01  8.36084486E+00 -2.38079011E+00  6.31363703E+00
  37   37   37     P    15  --   1.07772461E+02  1.44067151E+01  5.85204049E+00  4.56408745E+00
  38   38   38     P    15  --   1.07914326E+02  1.55061079E+01  5.79917643E+00  4.57280546E+00
  39   39   39     P    15  --   1.05304239E+02  1.50562723E+01  5.83185046E+00  4.57677431E+00
  40   40   40     P    15  --   1.07825048E+02  1.46488242E+01  5.80509853E+00  4.56872717E+00
  41   41   41     P    15  --   1.07669848E+02  1.41249050E+01  5.84543503E+00  4.56808368E+00
  42   42   42     P    15  --   1.06066425E+02  1.43189854E+01  5.85187333E+00  4.57531486E+00
  43   43   43     P    15  --   1.07637904E+02  1.41782237E+01  5.85122479E+00  4.57128392E+00
  44   44   44     P    15  --   1.06706806E+02  1.40983498E+01  5.84507964E+00  4.57314759E+00
  45   45   45     P    15  --   1.05113271E+02  1.50384938E+01  5.81924033E+00  4.57415290E+00
  46   46   46     P    15  --   1.05804495E+02  1.42103916E+01  5.83077191E+00  4.57187249E+00
  47   47   47     P    15  --   1.07352150E+02  1.43402001E+01  5.85381583E+00  4.56613087E+00
  48   48   48     P    15  --   1.06732956E+02  1.40425417E+01  5.86145633E+00  4.56748299E+00
  49   49   49     K    19  --   1.97466837E+02  2.19030588E+01  2.07627250E+00  8.69547309E+00
  50   50   50     K    19  --   1.96250861E+02  1.86587313E+01  2.11365365E+00  8.70089870E+00
  51   51   51     K    19  --   1.98467758E+02  1.81773549E+01  2.07196700E+00  8.69300366E+00
  52   52   52     K    19  --   1.96460714E+02  1.81621399E+01  2.08902989E+00  8.69599568E+00
  53   53   53     Rb   37  --   2.26439093E+02  3.50924328E+01  2.14152843E+00  8.67649093E+00
  54   54   54     Rb   37  --   2.26262891E+02  3.54899737E+01  2.18915230E+00  8.69426055E+00
  55   55   55     Rb   37  --   2.29196757E+02  3.60521991E+01  2.16216519E+00  8.68441663E+00
  56   56   56     Rb   37  --   2.26151941E+02  3.56132357E+01  2.18139301E+00  8.68390931E+00
  57   57   57     Tl   81  --   2.31873612E+02  7.41940674E+01  1.42310527E+00  1.45442837E+01
  58   58   58     Tl   81  --   2.31615041E+02  7.80534869E+01  1.41458928E+00  1.45439526E+01
  59   59   59     Tl   81  --   2.28093542E+02  7.68634844E+01  1.44825422E+00  1.45529309E+01
  60   60   60     Tl   81  --   2.28003274E+02  7.32510575E+01  1.51161422E+00  1.45677092E+01
------------------------------------------------------------------------------------------------
  Sum                            6.27081553E+03  9.94085807E+02  2.46535237E-10  4.08000002E+02
```

critic2 took 28.9 s, reading the grids included, with 16 threads (AMD EPYC).

| Element | Valence | Mean N | Hirshfeld charge (e) | Bader charge (e) |
| --- | --- | --- | --- | --- |
| Rb | 9 | 8.685 | +0.315 | +0.894 |
| K | 9 | 8.696 | +0.304 | +0.892 |
| Tl | 15 | 14.552 | +0.448 | +0.844 |
| P | 5 | 4.571 | +0.429 | +3.703 |
| O | 6 | 6.262 | -0.262 | -1.526 |

The nominal charges are oxidation states that were assumed with the composition, and not calculated, so they need not be this structure's. Against them the mean Bader charges are Rb +0.89 for +1 (89%), K +0.89 for +1 (89%), Tl +0.84 for +1 (84%), P +3.70 for +5 (74%) and O -1.53 for -2 (76%).

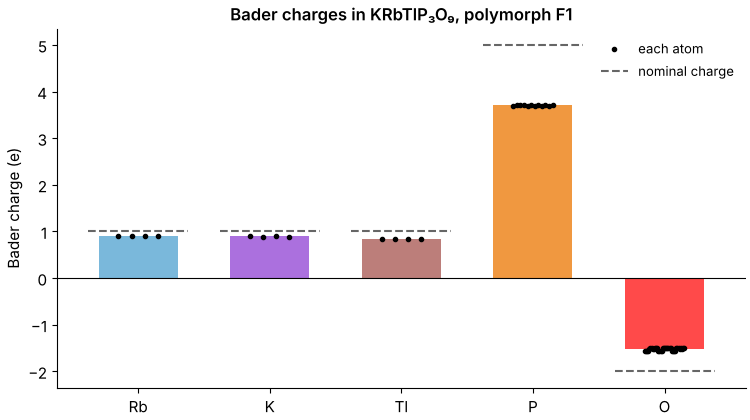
Ordering F1-287 (P1). The Bader charge of each atom (dots) and each element's mean (bars), with the assumed nominal charges (dashed).

Neighbours are pairs with no third atom in the sphere that they span, and within 1.2 times either atom's nearest distance, with each distance scaled by the two covalent radii. A contact with under a fifth of the density of the densest one between the same elements is left out, as is one whose line dips twice. Along each pair's straight line the density of all electrons was interpolated, and its least value found. That lies close to the bond critical point of an unbent bond. It is low where closed shells touch, and higher where electrons are shared. Its place divides the distance into two radii.

| Pair | Distance (Å) | In the cell | Least density (e/Å³) | First radius (Å) | Second radius (Å) |
| --- | --- | --- | --- | --- | --- |
| P10–O34 | 1.484 | 1 | 1.707 | 0.61 | 0.88 |
| P11–O35 | 1.484 | 1 | 1.707 | 0.61 | 0.88 |
| P3–O11 | 1.485 | 1 | 1.704 | 0.61 | 0.88 |
| P4–O8 | 1.485 | 1 | 1.703 | 0.61 | 0.88 |
| P5–O5 | 1.485 | 1 | 1.703 | 0.61 | 0.88 |
| P7–O31 | 1.485 | 1 | 1.705 | 0.61 | 0.88 |
| P1–O29 | 1.486 | 1 | 1.698 | 0.61 | 0.88 |
| P1–O9 | 1.486 | 1 | 1.700 | 0.61 | 0.88 |
| P2–O6 | 1.486 | 1 | 1.698 | 0.61 | 0.88 |
| P2–O10 | 1.486 | 1 | 1.702 | 0.61 | 0.88 |
| P4–O12 | 1.486 | 1 | 1.700 | 0.61 | 0.88 |
| P6–O22 | 1.486 | 1 | 1.699 | 0.61 | 0.88 |
| P7–O23 | 1.486 | 1 | 1.700 | 0.61 | 0.88 |
| P8–O24 | 1.486 | 1 | 1.698 | 0.61 | 0.88 |
| P9–O33 | 1.486 | 1 | 1.703 | 0.61 | 0.88 |
| P12–O32 | 1.486 | 1 | 1.702 | 0.61 | 0.88 |
| P12–O36 | 1.487 | 1 | 1.694 | 0.61 | 0.88 |
| P5–O21 | 1.488 | 1 | 1.692 | 0.61 | 0.88 |
| P8–O20 | 1.488 | 1 | 1.694 | 0.61 | 0.88 |
| P9–O17 | 1.489 | 1 | 1.691 | 0.61 | 0.88 |
| P10–O30 | 1.490 | 1 | 1.685 | 0.61 | 0.88 |
| P11–O7 | 1.490 | 1 | 1.686 | 0.61 | 0.88 |
| P3–O19 | 1.491 | 1 | 1.683 | 0.61 | 0.88 |
| P6–O18 | 1.491 | 1 | 1.683 | 0.61 | 0.88 |
| P5–O13 | 1.610 | 1 | 1.241 | 0.64 | 0.97 |
| P10–O26 | 1.610 | 1 | 1.241 | 0.64 | 0.97 |
| P6–O14 | 1.612 | 1 | 1.240 | 0.64 | 0.97 |
| P3–O2 | 1.614 | 1 | 1.235 | 0.65 | 0.97 |
| P4–O4 | 1.614 | 1 | 1.238 | 0.65 | 0.97 |
| P9–O25 | 1.614 | 1 | 1.231 | 0.65 | 0.97 |
| P8–O16 | 1.615 | 1 | 1.232 | 0.65 | 0.97 |
| P11–O26 | 1.615 | 1 | 1.227 | 0.65 | 0.97 |
| P7–O15 | 1.616 | 1 | 1.230 | 0.65 | 0.97 |
| P8–O25 | 1.616 | 1 | 1.228 | 0.65 | 0.97 |
| P11–O27 | 1.616 | 1 | 1.229 | 0.65 | 0.97 |
| P1–O1 | 1.617 | 1 | 1.224 | 0.65 | 0.97 |
| P2–O2 | 1.617 | 1 | 1.224 | 0.65 | 0.97 |
| P3–O3 | 1.617 | 1 | 1.226 | 0.65 | 0.97 |
| P6–O3 | 1.617 | 1 | 1.227 | 0.65 | 0.97 |
| P10–O15 | 1.617 | 1 | 1.230 | 0.65 | 0.97 |
| P12–O1 | 1.617 | 1 | 1.224 | 0.65 | 0.97 |
| P1–O4 | 1.618 | 1 | 1.226 | 0.65 | 0.97 |
| P2–O27 | 1.618 | 1 | 1.223 | 0.65 | 0.97 |
| P4–O13 | 1.618 | 1 | 1.218 | 0.65 | 0.97 |
| P5–O16 | 1.621 | 1 | 1.214 | 0.65 | 0.97 |
| P7–O14 | 1.623 | 1 | 1.206 | 0.65 | 0.97 |
| P9–O28 | 1.623 | 1 | 1.215 | 0.65 | 0.97 |
| P12–O28 | 1.623 | 1 | 1.216 | 0.65 | 0.97 |
| Tl4–O21 | 2.832 | 1 | 0.135 | 1.53 | 1.30 |
| Tl4–O19 | 2.832 | 1 | 0.147 | 1.50 | 1.33 |
| Tl4–O18 | 2.854 | 1 | 0.139 | 1.51 | 1.34 |
| Tl4–O23 | 2.875 | 1 | 0.132 | 1.55 | 1.32 |
| Tl4–O7 | 2.905 | 1 | 0.116 | 1.57 | 1.34 |
| Rb1–O10 | 2.828 | 1 | 0.110 | 1.50 | 1.33 |
| Rb4–O33 | 2.828 | 1 | 0.110 | 1.50 | 1.33 |
| Rb3–O34 | 2.848 | 1 | 0.106 | 1.51 | 1.34 |
| Rb1–O8 | 2.849 | 1 | 0.105 | 1.51 | 1.34 |
| Rb2–O22 | 2.849 | 1 | 0.106 | 1.51 | 1.34 |
| Rb3–O32 | 2.852 | 1 | 0.104 | 1.51 | 1.34 |
| Rb2–O20 | 2.865 | 1 | 0.102 | 1.52 | 1.35 |
| Rb4–O19 | 2.880 | 1 | 0.098 | 1.53 | 1.35 |
| Rb3–O20 | 2.890 | 1 | 0.107 | 1.53 | 1.36 |
| Rb1–O32 | 2.897 | 1 | 0.105 | 1.54 | 1.36 |
| Rb2–O24 | 2.905 | 1 | 0.099 | 1.54 | 1.37 |
| Rb2–O8 | 2.917 | 1 | 0.103 | 1.55 | 1.37 |
| Rb4–O31 | 2.924 | 1 | 0.101 | 1.55 | 1.37 |
| Rb3–O36 | 2.926 | 1 | 0.096 | 1.55 | 1.38 |
| Rb1–O5 | 2.935 | 1 | 0.096 | 1.56 | 1.38 |
| Rb1–O34 | 2.941 | 1 | 0.096 | 1.56 | 1.38 |
| Rb2–O17 | 2.946 | 1 | 0.093 | 1.56 | 1.38 |
| Rb3–O29 | 2.962 | 1 | 0.091 | 1.57 | 1.39 |
| Rb4–O30 | 2.965 | 1 | 0.090 | 1.57 | 1.39 |
| Rb4–O35 | 2.974 | 1 | 0.087 | 1.58 | 1.40 |
| Rb4–O9 | 2.981 | 1 | 0.089 | 1.55 | 1.43 |
| Rb1–O12 | 2.983 | 1 | 0.086 | 1.58 | 1.40 |
| Rb2–O10 | 2.987 | 1 | 0.087 | 1.58 | 1.40 |
| Rb3–O22 | 2.994 | 1 | 0.085 | 1.59 | 1.41 |
| Rb1–O16 | 3.063 | 1 | 0.067 | 1.62 | 1.44 |
| Rb4–O15 | 3.116 | 1 | 0.060 | 1.65 | 1.46 |
| Rb3–O4 | 3.123 | 1 | 0.058 | 1.66 | 1.47 |
| Rb2–O28 | 3.148 | 1 | 0.056 | 1.67 | 1.48 |
| K4–O35 | 2.737 | 1 | 0.101 | 1.40 | 1.34 |
| K2–O9 | 2.749 | 1 | 0.100 | 1.40 | 1.35 |
| K2–O6 | 2.758 | 1 | 0.105 | 1.41 | 1.35 |
| K1–O11 | 2.765 | 1 | 0.095 | 1.41 | 1.35 |
| K1–O8 | 2.766 | 1 | 0.104 | 1.41 | 1.36 |
| K4–O29 | 2.775 | 1 | 0.102 | 1.42 | 1.36 |
| K4–O32 | 2.778 | 1 | 0.101 | 1.42 | 1.36 |
| K4–O5 | 2.779 | 1 | 0.091 | 1.42 | 1.36 |
| K2–O31 | 2.791 | 1 | 0.089 | 1.42 | 1.37 |
| K3–O6 | 2.798 | 1 | 0.098 | 1.43 | 1.37 |
| K1–O17 | 2.806 | 1 | 0.086 | 1.43 | 1.37 |
| K3–O34 | 2.808 | 1 | 0.093 | 1.43 | 1.38 |
| K3–O36 | 2.810 | 1 | 0.086 | 1.43 | 1.38 |
| K3–O30 | 2.814 | 1 | 0.084 | 1.44 | 1.38 |
| K2–O7 | 2.817 | 1 | 0.095 | 1.44 | 1.38 |
| K1–O9 | 2.824 | 1 | 0.090 | 1.44 | 1.38 |
| K4–O33 | 2.840 | 1 | 0.087 | 1.45 | 1.39 |
| K4–O23 | 2.844 | 1 | 0.087 | 1.45 | 1.39 |
| K3–O31 | 2.846 | 1 | 0.087 | 1.45 | 1.39 |
| K2–O21 | 2.858 | 1 | 0.086 | 1.46 | 1.40 |
| K3–O12 | 2.864 | 1 | 0.084 | 1.46 | 1.40 |
| K1–O5 | 2.872 | 1 | 0.084 | 1.44 | 1.44 |
| K2–O11 | 2.874 | 1 | 0.081 | 1.47 | 1.41 |
| K1–O35 | 2.951 | 1 | 0.071 | 1.48 | 1.48 |
| K2–O27 | 3.115 | 1 | 0.044 | 1.59 | 1.53 |
| K1–O13 | 3.126 | 1 | 0.043 | 1.59 | 1.53 |
| Tl3–Tl4 | 3.900 | 1 | 0.036 | 1.95 | 1.95 |
| Rb2–Tl2 | 3.950 | 1 | 0.024 | 1.90 | 2.05 |
| Rb1–Tl1 | 3.955 | 1 | 0.024 | 1.90 | 2.06 |
| Rb2–Tl1 | 4.000 | 1 | 0.022 | 1.92 | 2.08 |
| Rb4–Tl3 | 4.029 | 1 | 0.021 | 1.93 | 2.10 |
| Rb3–Tl2 | 4.034 | 1 | 0.021 | 1.94 | 2.10 |
| K1–Tl4 | 3.997 | 1 | 0.016 | 1.80 | 2.20 |
| K4–Rb4 | 3.948 | 1 | 0.014 | 1.90 | 2.05 |
| K3–Rb3 | 3.958 | 1 | 0.014 | 1.90 | 2.06 |
| K3–Rb1 | 4.111 | 1 | 0.009 | 1.97 | 2.14 |
| K2–K4 | 4.067 | 1 | 0.007 | 2.03 | 2.03 |

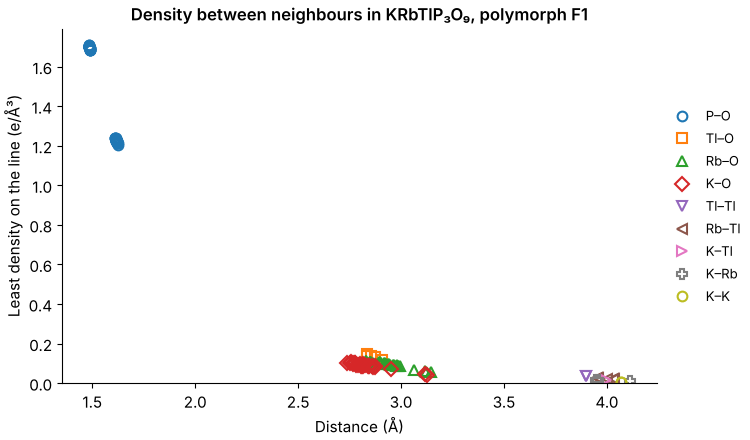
Ordering F1-287 (P1). The least electron density on the straight line between each pair of neighbours, against their distance.

This is the density in e/Å³ along the densest contact of each pair of elements, against the share of the way from the first atom to the second.

| Share | P–O, 1.48 Å | Tl–O, 2.83 Å | Rb–O, 2.83 Å | K–O, 2.76 Å | Tl–Tl, 3.90 Å | Rb–Tl, 3.95 Å | K–Tl, 4.00 Å | K–Rb, 3.95 Å | K–K, 4.07 Å |
| --- | --- | --- | --- | --- | --- | --- | --- | --- | --- |
| 0.15 | 47.1 | 21.3 | 9.89 | 4.71 | 8.13 | 2.98 | 2.85 | 2.92 | 2.74 |
| 0.20 | 19.3 | 9.12 | 3.33 | 3.31 | 2.46 | 1.47 | 1.2 | 1.25 | 1.12 |
| 0.25 | 7.56 | 3.79 | 1.97 | 1.98 | 0.848 | 0.653 | 0.432 | 0.457 | 0.392 |
| 0.30 | 3.33 | 1.64 | 1.16 | 1.03 | 0.343 | 0.265 | 0.149 | 0.159 | 0.132 |
| 0.35 | 2 | 0.771 | 0.638 | 0.509 | 0.154 | 0.106 | 0.0534 | 0.0577 | 0.0457 |
| 0.40 | 1.71 | 0.399 | 0.339 | 0.253 | 0.0766 | 0.0457 | 0.0232 | 0.0245 | 0.0178 |
| 0.45 | 1.78 | 0.231 | 0.186 | 0.141 | 0.0449 | 0.0264 | 0.0164 | 0.0149 | 0.00932 |
| 0.50 | 2.01 | 0.16 | 0.121 | 0.106 | 0.0365 | 0.025 | 0.0201 | 0.0144 | 0.00746 |
| 0.55 | 2.35 | 0.149 | 0.114 | 0.122 | 0.0448 | 0.0367 | 0.034 | 0.0212 | 0.0094 |
| 0.60 | 2.8 | 0.194 | 0.161 | 0.191 | 0.0765 | 0.0686 | 0.0668 | 0.0432 | 0.0179 |
| 0.65 | 3.4 | 0.316 | 0.282 | 0.337 | 0.154 | 0.142 | 0.139 | 0.105 | 0.0459 |
| 0.70 | 4.18 | 0.576 | 0.54 | 0.631 | 0.343 | 0.321 | 0.31 | 0.264 | 0.132 |
| 0.75 | 5.11 | 1.13 | 1.09 | 1.23 | 0.849 | 0.797 | 0.76 | 0.653 | 0.393 |
| 0.80 | 6.25 | 2.22 | 2.18 | 2.39 | 2.46 | 2.31 | 2.19 | 1.47 | 1.12 |
| 0.85 | 9.21 | 4.21 | 4.17 | 4.42 | 8.13 | 7.75 | 7.41 | 2.98 | 2.75 |

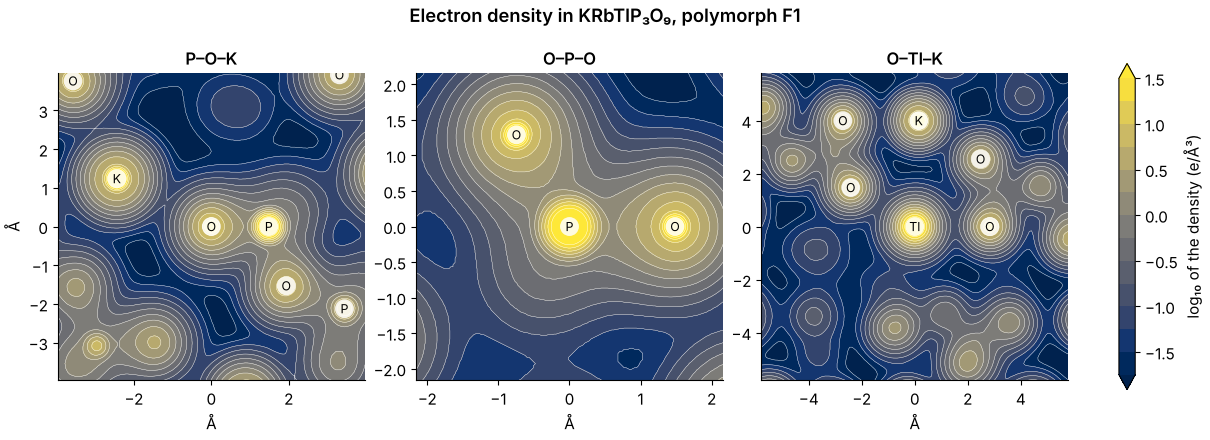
Ordering F1-287 (P1). The density of all electrons in planes through P–O–K, O–P–O and O–Tl–K, with contours a quarter of a decade apart. Atoms within 0.35 Å of a plane are labelled.

The electron localisation function, ELF, is near 1 where electrons pair, 0.5 in a uniform gas, and near 0 between closed shells. It was found from the smooth valence orbitals on a grid of 48×64×72 points, so it is only qualitative near a nucleus, and means nothing inside the cores. These are its values along the same lines.

| Share | P–O | Tl–O | Rb–O | K–O | Tl–Tl | Rb–Tl | K–Tl | K–Rb | K–K |
| --- | --- | --- | --- | --- | --- | --- | --- | --- | --- |
| 0.25 | 0.29 | 0.19 | 0.89 | 0.87 | 0.41 | 0.86 | 0.78 | 0.77 | 0.76 |
| 0.30 | 0.49 | 0.32 | 0.88 | 0.84 | 0.40 | 0.72 | 0.52 | 0.49 | 0.50 |
| 0.35 | 0.65 | 0.39 | 0.82 | 0.71 | 0.33 | 0.36 | 0.12 | 0.12 | 0.14 |
| 0.40 | 0.75 | 0.33 | 0.61 | 0.35 | 0.17 | 0.06 | 0.01 | 0.01 | 0.02 |
| 0.45 | 0.80 | 0.19 | 0.22 | 0.08 | 0.05 | 0.01 | 0.01 | 0.00 | 0.00 |
| 0.50 | 0.83 | 0.09 | 0.04 | 0.03 | 0.02 | 0.01 | 0.02 | 0.00 | 0.00 |
| 0.55 | 0.84 | 0.08 | 0.04 | 0.09 | 0.05 | 0.05 | 0.13 | 0.01 | 0.00 |
| 0.60 | 0.83 | 0.20 | 0.18 | 0.35 | 0.17 | 0.21 | 0.33 | 0.08 | 0.02 |
| 0.65 | 0.80 | 0.51 | 0.54 | 0.67 | 0.33 | 0.35 | 0.40 | 0.41 | 0.13 |
| 0.70 | 0.74 | 0.75 | 0.78 | 0.81 | 0.40 | 0.40 | 0.42 | 0.72 | 0.50 |
| 0.75 | 0.64 | 0.84 | 0.85 | 0.86 | 0.41 | 0.42 | 0.43 | 0.86 | 0.76 |

| Pair | Mean ELF where the density is least |
| --- | --- |
| P–O | 0.79 |
| Tl–O | 0.06 |
| Rb–O | 0.03 |
| K–O | 0.02 |
| Tl–Tl | 0.02 |
| Rb–Tl | 0.01 |
| K–Tl | 0.01 |
| K–Rb | 0.00 |
| K–K | 0.00 |

Its maxima above 0.6 that lie over 0.45 Å from every nucleus mark bonding pairs, lone pairs, or the closed outer shell of an anion or a cation. One this close to a heavy atom can lie inside its core. In a void with almost no density the function is unreliable. Those over 0.5 Å beyond the nearest atom's covalent radius aren't listed. This is the highest beside each site.

| Nearest site | ELF | Fractional position | Distance (Å) | Next nearest | Its distance (Å) |
| --- | --- | --- | --- | --- | --- |
| Rb4 | 0.90 | 0.438 0.875 0.389 | 0.77 | O31 | 2.53 |
| Rb2 | 0.90 | 0.479 0.328 0.903 | 0.79 | O8 | 2.53 |
| Rb3 | 0.90 | 0.146 0.672 0.889 | 0.74 | O20 | 2.56 |
| Rb1 | 0.90 | 0.833 0.016 0.889 | 0.78 | O12 | 2.51 |
| O28 | 0.89 | 0.438 0.609 0.806 | 0.62 | P12 | 1.97 |
| O16 | 0.89 | 0.792 0.266 0.806 | 0.60 | P8 | 1.95 |
| O4 | 0.89 | 0.125 0.938 0.806 | 0.59 | P1 | 1.94 |
| O1 | 0.89 | 0.542 0.891 0.681 | 0.61 | P12 | 1.95 |
| O14 | 0.89 | 0.229 0.719 0.208 | 0.62 | P6 | 1.95 |
| O25 | 0.89 | 0.854 0.578 0.708 | 0.58 | P8 | 1.91 |
| O2 | 0.89 | 0.521 0.391 0.181 | 0.59 | P2 | 1.94 |
| O3 | 0.89 | 0.125 0.438 0.319 | 0.63 | P6 | 1.97 |
| O27 | 0.89 | 0.479 0.078 0.306 | 0.61 | P11 | 1.91 |
| O15 | 0.89 | 0.792 0.766 0.306 | 0.57 | P7 | 1.93 |
| O26 | 0.89 | 0.896 0.047 0.208 | 0.60 | P11 | 1.90 |
| O13 | 0.89 | 0.208 0.219 0.681 | 0.59 | P5 | 1.90 |
| K3 | 0.88 | 0.188 0.984 0.111 | 0.68 | O34 | 2.47 |
| K4 | 0.88 | 0.896 0.797 0.611 | 0.69 | O29 | 2.36 |
| K2 | 0.88 | 0.125 0.203 0.389 | 0.70 | O11 | 2.52 |
| K1 | 0.88 | 0.458 0.219 0.611 | 0.67 | O8 | 2.51 |
| O33 | 0.87 | 0.667 0.703 0.569 | 0.61 | P9 | 1.94 |
| O23 | 0.87 | 0.979 0.703 0.472 | 0.59 | P7 | 1.90 |
| O5 | 0.87 | 0.854 0.062 0.708 | 0.59 | P5 | 1.89 |
| O20 | 0.87 | 0.125 0.438 0.847 | 0.59 | P8 | 1.94 |
| O9 | 0.87 | 0.333 0.047 0.569 | 0.61 | P1 | 1.93 |
| O34 | 0.87 | 0.000 0.875 0.069 | 0.61 | P10 | 1.94 |
| O35 | 0.87 | 0.667 0.969 0.444 | 0.60 | P11 | 1.94 |
| O30 | 0.87 | 0.542 0.875 0.208 | 0.58 | P10 | 1.88 |
| O7 | 0.87 | 0.875 0.234 0.347 | 0.59 | P11 | 1.89 |
| O19 | 0.87 | 0.458 0.609 0.333 | 0.60 | P3 | 1.97 |
| O17 | 0.87 | 0.521 0.391 0.708 | 0.58 | P9 | 1.93 |
| O32 | 0.87 | 0.792 0.781 0.778 | 0.61 | P12 | 1.90 |
| O24 | 0.87 | 0.688 0.422 0.931 | 0.59 | P8 | 1.86 |
| O31 | 0.87 | 0.104 0.953 0.333 | 0.60 | P7 | 1.95 |
| O21 | 0.87 | 0.021 0.297 0.528 | 0.60 | P5 | 1.87 |
| O8 | 0.87 | 0.479 0.109 0.778 | 0.62 | P4 | 1.95 |
| O11 | 0.87 | 0.333 0.297 0.431 | 0.57 | P3 | 1.87 |
| O36 | 0.87 | 0.333 0.797 0.931 | 0.65 | P12 | 1.97 |
| O18 | 0.87 | 0.875 0.578 0.167 | 0.61 | P6 | 1.90 |
| O12 | 0.87 | 0.042 0.094 0.944 | 0.62 | P4 | 1.92 |
| O6 | 0.87 | 0.208 0.172 0.222 | 0.58 | P2 | 1.93 |
| O22 | 0.87 | 0.229 0.547 0.028 | 0.64 | P6 | 1.96 |
| O10 | 0.87 | 0.604 0.141 0.069 | 0.61 | P2 | 1.87 |
| O29 | 0.87 | 0.125 0.781 0.639 | 0.60 | P1 | 1.85 |

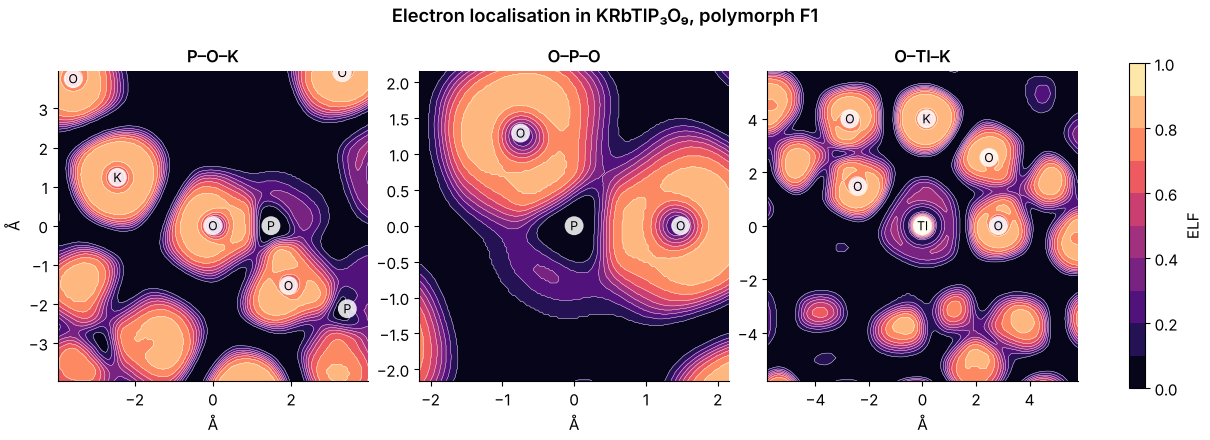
Ordering F1-287 (P1). The electron localisation function of the valence electrons in planes through P–O–K, O–P–O and O–Tl–K. Atoms within 0.35 Å of a plane are labelled, and values inside their cores mean nothing. Any specks or ragged edges where the density is low are numerical noise.

VASP averages an electron's electrostatic energy in the smooth density over a small sphere round each nucleus. Between atoms of one element, a lower energy tends to bind the core electrons more tightly. It isn't a core level, which also feels exchange and correlation, and the true shape of the atom's own shells inside its sphere. So calculated core levels can split by more or less. These are VASP's values in eV, with the atoms in order of atomic number.

```
 average (electrostatic) potential at core
       1-122.7036       2-122.8252       3-122.8643       4-122.7134       5-120.6370
       6-120.6950       7-120.7744       8-120.5733       9-120.6134      10-120.7188
      11-120.7629      12-120.6316      13-122.7241      14-122.8516      15-122.8139
      16-122.7873      17-120.7247      18-120.8897      19-120.8656      20-120.7288
      21-120.7382      22-120.8319      23-120.7539      24-120.7329      25-122.7719
      26-122.7862      27-122.7917      28-122.7621      29-120.6171      30-120.7905
      31-120.6606      32-120.6165      33-120.6783      34-120.6947      35-120.6827
      36-120.7024      37-136.7896      38-136.8755      39-136.9628      40-136.7731
      41-136.8479      42-136.9971      43-136.8829      44-136.8859      45-136.8730
      46-136.8996      47-136.8862      48-136.8429      49 -82.1708      50 -82.0905
      51 -82.2017      52 -82.0317      53 -56.7537      54 -56.8044      55 -56.8304
      56 -56.8636      57 -54.9624      58 -55.0161      59 -54.8585      60 -54.8615
```

| Site | Energy at the core (eV) | Below the element's mean (eV) | Madelung potential of the Bader charges (V) | Of the nominal charges (V) |
| --- | --- | --- | --- | --- |
| K1 | -82.171 | +0.05 | -9.78 | -11.87 |
| Rb1 | -56.754 | -0.06 | -9.30 | -11.27 |
| K2 | -82.091 | -0.03 | -9.88 | -12.03 |
| Rb2 | -56.804 | -0.01 | -9.20 | -11.12 |
| K3 | -82.202 | +0.08 | -9.86 | -12.02 |
| K4 | -82.032 | -0.09 | -10.14 | -12.37 |
| Rb3 | -56.830 | +0.02 | -9.26 | -11.21 |
| Rb4 | -56.864 | +0.05 | -9.14 | -11.03 |
| Tl1 | -54.962 | +0.04 | -9.09 | -11.32 |
| Tl2 | -55.016 | +0.09 | -9.02 | -11.25 |
| Tl3 | -54.858 | -0.07 | -9.12 | -11.33 |
| Tl4 | -54.861 | -0.06 | -9.15 | -11.38 |
| P1 | -136.790 | -0.09 | -42.53 | -56.25 |
| P2 | -136.875 | 0.00 | -42.52 | -56.26 |
| P3 | -136.963 | +0.09 | -42.43 | -56.13 |
| P4 | -136.773 | -0.10 | -42.56 | -56.24 |
| P5 | -136.848 | -0.03 | -42.53 | -56.28 |
| P6 | -136.997 | +0.12 | -42.46 | -56.18 |
| P7 | -136.883 | +0.01 | -42.41 | -56.19 |
| P8 | -136.886 | +0.01 | -42.48 | -56.13 |
| P9 | -136.873 | 0.00 | -42.38 | -56.07 |
| P10 | -136.900 | +0.02 | -42.51 | -56.17 |
| P11 | -136.886 | +0.01 | -42.56 | -56.35 |
| P12 | -136.843 | -0.03 | -42.45 | -56.13 |
| O1 | -122.704 | +1.30 | +27.53 | +36.90 |
| O2 | -122.825 | +1.42 | +27.62 | +37.03 |
| O3 | -122.864 | +1.46 | +27.56 | +36.96 |
| O4 | -122.713 | +1.31 | +27.63 | +37.01 |
| O5 | -120.637 | -0.77 | +21.45 | +28.66 |
| O6 | -120.695 | -0.71 | +21.31 | +28.54 |
| O7 | -120.774 | -0.63 | +21.15 | +28.50 |
| O8 | -120.573 | -0.83 | +21.54 | +28.77 |
| O9 | -120.613 | -0.79 | +21.52 | +28.78 |
| O10 | -120.719 | -0.68 | +21.49 | +28.85 |
| O11 | -120.763 | -0.64 | +21.45 | +28.83 |
| O12 | -120.632 | -0.77 | +21.47 | +28.73 |
| O13 | -122.724 | +1.32 | +27.60 | +37.02 |
| O14 | -122.852 | +1.45 | +27.62 | +36.97 |
| O15 | -122.814 | +1.41 | +27.62 | +37.02 |
| O16 | -122.787 | +1.38 | +27.66 | +37.04 |
| O17 | -120.725 | -0.68 | +21.40 | +28.79 |
| O18 | -120.890 | -0.51 | +21.24 | +28.69 |
| O19 | -120.866 | -0.54 | +21.33 | +28.78 |
| O20 | -120.729 | -0.67 | +21.53 | +28.90 |
| O21 | -120.738 | -0.66 | +21.26 | +28.65 |
| O22 | -120.832 | -0.57 | +21.54 | +28.89 |
| O23 | -120.754 | -0.65 | +21.24 | +28.62 |
| O24 | -120.733 | -0.67 | +21.49 | +28.88 |
| O25 | -122.772 | +1.37 | +27.61 | +37.05 |
| O26 | -122.786 | +1.38 | +27.69 | +37.07 |
| O27 | -122.792 | +1.39 | +27.52 | +36.87 |
| O28 | -122.762 | +1.36 | +27.49 | +36.85 |
| O29 | -120.617 | -0.79 | +21.37 | +28.64 |
| O30 | -120.790 | -0.61 | +21.50 | +28.77 |
| O31 | -120.661 | -0.74 | +21.53 | +28.80 |
| O32 | -120.617 | -0.79 | +21.62 | +28.87 |
| O33 | -120.678 | -0.72 | +21.48 | +28.88 |
| O34 | -120.695 | -0.71 | +21.66 | +28.91 |
| O35 | -120.683 | -0.72 | +21.45 | +28.66 |
| O36 | -120.702 | -0.70 | +21.47 | +28.77 |

The Madelung potentials are Ewald sums over point charges at the other nuclei. A higher one binds electrons more tightly, but it leaves out the atom's own charge and the shapes of its neighbours, so it need not follow small shifts. Their energy, E = ½ Σ qV, is -27.34 eV per atom with the Bader charges and -48.15 with the nominal ones.

### Ordering F1-2576 (P1)

The cell has 60 atoms, and these vectors in Å, which fix the axes x, y and z and all fractional coordinates: a₁ = (7.4986, -0.0058, 0.0356); a₂ = (0.6137, 10.4800, -0.0165); a₃ = (1.1858, 0.7491, 11.8452). The density is that of r²SCAN+rVV10 in VASP at 600 eV, on a 3×2×2 mesh of k-points, and is tabulated on a grid of 108×150×180 points.

```
       N       E                     dE             d eps       ncg     rms          rms(c)
DAV:   1    -0.760266637321E+03   -0.76027E+03   -0.15413E+01  7256   0.280E+01    0.610E+01
DAV:   2    -0.760199740456E+03    0.66897E-01   -0.36012E+00  6864   0.100E+01    0.382E+01
DAV:   3    -0.760054366635E+03    0.14537E+00   -0.13872E+00  7856   0.877E+00    0.114E+01
DAV:   4    -0.760022602116E+03    0.31765E-01   -0.45962E-01  6872   0.395E+00    0.204E+00
DAV:   5    -0.760016300767E+03    0.63013E-02   -0.21616E-01  8296   0.178E+00    0.113E+00
DAV:   6    -0.760012430817E+03    0.38700E-02   -0.27945E-02  8128   0.900E-01    0.175E+00
DAV:   7    -0.760007293970E+03    0.51368E-02   -0.33137E-02  7984   0.125E+00    0.193E+00
DAV:   8    -0.760007476442E+03   -0.18247E-03   -0.13106E-02  6640   0.576E-01    0.721E-01
DAV:   9    -0.760007399248E+03    0.77194E-04   -0.18356E-02  8272   0.723E-01    0.609E-01
DAV:  10    -0.760006886924E+03    0.51232E-03   -0.30945E-03  7176   0.286E-01    0.408E-01
DAV:  11    -0.760006411260E+03    0.47566E-03   -0.23001E-03  7984   0.235E-01    0.401E-01
DAV:  12    -0.760006422285E+03   -0.11025E-04   -0.55946E-04  6880   0.880E-02    0.345E-01
DAV:  13    -0.760006424531E+03   -0.22459E-05   -0.15426E-05  3288   0.240E-02
   1 F= -.76000642E+03 E0= -.76000642E+03  d E =-.149778-121
```

This is critic2's table, with the atoms in order of atomic number. Volumes are in bohr³, each of 0.14818 Å³. The last column has the valence electrons in each basin, and the columns cp, ncp and mult, which label the sites, aren't used. Nor are Pop and Lap, the sums of the whole density and its Laplacian, which the cusps spoil.

```
* Integrated atomic properties
# Integrable properties 1 to 4
# Id   cp   ncp   Name  Z   mult     Volume            Pop             Lap          electrons
  1    1    1      O    8   --   9.37736539E+01  9.52222033E+00 -4.24201408E-01  7.56715239E+00
  2    2    2      O    8   --   9.79227627E+01  9.59210822E+00  6.71770953E-02  7.56732706E+00
  3    3    3      O    8   --   9.52862530E+01  9.57297775E+00 -2.97681077E-01  7.56710107E+00
  4    4    4      O    8   --   9.44522674E+01  9.52542235E+00 -8.62794615E-02  7.56714017E+00
  5    5    5      O    8   --   1.16410365E+02  9.52633940E+00 -5.37711106E-01  7.49980489E+00
  6    6    6      O    8   --   1.18161198E+02  9.48007958E+00 -2.52661781E-01  7.50806312E+00
  7    7    7      O    8   --   1.19525335E+02  9.48578622E+00 -3.25640112E-01  7.51500817E+00
  8    8    8      O    8   --   1.21569034E+02  9.60672834E+00 -5.49520976E-01  7.50483695E+00
  9    9    9      O    8   --   1.14449175E+02  9.52314760E+00 -8.95967611E-02  7.50180122E+00
  10   10   10     O    8   --   1.22331136E+02  9.52574739E+00  9.62863007E-03  7.51191683E+00
  11   11   11     O    8   --   1.23437448E+02  9.50993410E+00  1.00909925E-01  7.51047624E+00
  12   12   12     O    8   --   1.17799818E+02  9.52045271E+00 -1.05051960E-01  7.50370651E+00
  13   13   13     O    8   --   9.53464764E+01  9.52221239E+00 -5.35867160E-01  7.56707483E+00
  14   14   14     O    8   --   9.38113193E+01  9.56716591E+00  1.26977838E+00  7.56729414E+00
  15   15   15     O    8   --   9.69120358E+01  9.56651668E+00 -7.84275990E-01  7.56507611E+00
  16   16   16     O    8   --   9.79984837E+01  9.75993877E+00 -4.03689389E-01  7.56606160E+00
  17   17   17     O    8   --   1.23634406E+02  9.48922987E+00 -3.40503975E-01  7.50870253E+00
  18   18   18     O    8   --   1.21229193E+02  9.52114166E+00 -3.07457409E-01  7.51417399E+00
  19   19   19     O    8   --   1.21711440E+02  9.49082253E+00 -3.78434063E-01  7.51467624E+00
  20   20   20     O    8   --   1.22586212E+02  9.50224706E+00  1.44283470E+00  7.50857487E+00
  21   21   21     O    8   --   1.20606097E+02  9.53749356E+00  4.08724744E-02  7.51100547E+00
  22   22   22     O    8   --   1.19728131E+02  9.47941077E+00 -2.44759506E-02  7.50511225E+00
  23   23   23     O    8   --   1.20915216E+02  9.52077023E+00  9.98964118E-02  7.50675837E+00
  24   24   24     O    8   --   1.20942260E+02  9.53039855E+00  6.85458347E-02  7.50852030E+00
  25   25   25     O    8   --   9.56286499E+01  9.55633883E+00 -5.19286407E-02  7.56633907E+00
  26   26   26     O    8   --   9.61062145E+01  9.63990510E+00 -4.67074888E-01  7.56758385E+00
  27   27   27     O    8   --   9.54971756E+01  9.57521619E+00  5.74529206E-02  7.56723787E+00
  28   28   28     O    8   --   9.60304100E+01  9.54114971E+00 -6.65458879E-02  7.56810771E+00
  29   29   29     O    8   --   1.17921118E+02  9.62294329E+00  2.97744398E-01  7.49787427E+00
  30   30   30     O    8   --   1.19269112E+02  9.48265096E+00 -3.07362002E-02  7.50644362E+00
  31   31   31     O    8   --   1.15653825E+02  9.51811359E+00 -3.01114458E-01  7.50429913E+00
  32   32   32     O    8   --   1.16542229E+02  9.47856185E+00 -3.83502471E-01  7.49706596E+00
  33   33   33     O    8   --   1.19569731E+02  9.51258219E+00 -1.01643555E-01  7.50601469E+00
  34   34   34     O    8   --   1.17069407E+02  9.59181078E+00  4.51960128E-01  7.49857263E+00
  35   35   35     O    8   --   1.15041411E+02  9.50961120E+00 -1.51151234E-01  7.50230663E+00
  36   36   36     O    8   --   1.17927945E+02  9.50500919E+00 -2.44772451E+00  7.49970201E+00
  37   37   37     P    15  --   2.11714767E+01  1.12680457E+01  6.90654032E-01  1.29588994E+00
  38   38   38     P    15  --   2.14037655E+01  1.09147073E+01  1.93364027E-01  1.29597680E+00
  39   39   39     P    15  --   2.15871579E+01  1.13837762E+01  6.44272185E-01  1.30090902E+00
  40   40   40     P    15  --   2.15189150E+01  1.11715679E+01  5.74254343E-01  1.29709514E+00
  41   41   41     P    15  --   2.13226170E+01  1.27521223E+01  1.34894727E+00  1.29892418E+00
  42   42   42     P    15  --   2.12847991E+01  1.10385839E+01 -1.18931000E-02  1.29693064E+00
  43   43   43     P    15  --   2.12779594E+01  1.13391313E+01  7.30944840E-01  1.29852348E+00
  44   44   44     P    15  --   2.13965144E+01  1.09351472E+01 -9.27193463E-02  1.29779474E+00
  45   45   45     P    15  --   2.15814078E+01  1.10207685E+01  4.07841736E-01  1.29849443E+00
  46   46   46     P    15  --   2.17612030E+01  1.21034865E+01  7.85130779E-01  1.30157025E+00
  47   47   47     P    15  --   2.13335854E+01  1.10620492E+01  2.14236229E-01  1.29672838E+00
  48   48   48     P    15  --   2.16008144E+01  1.14184487E+01  8.38644166E-01  1.29722453E+00
  49   49   49     K    19  --   1.35795272E+02  1.79919315E+01 -1.83182510E-01  8.10624395E+00
  50   50   50     K    19  --   1.35326653E+02  1.76703200E+01  2.37217521E-01  8.10882066E+00
  51   51   51     K    19  --   1.40311427E+02  2.28093061E+01 -5.91454859E-01  8.10258559E+00
  52   52   52     K    19  --   1.38323892E+02  1.74659530E+01  6.77705517E-03  8.10599693E+00
  53   53   53     Rb   37  --   1.70222009E+02  3.48166251E+01  4.62411219E-01  8.10870416E+00
  54   54   54     Rb   37  --   1.70903062E+02  3.45680416E+01  1.45590255E-01  8.10647632E+00
  55   55   55     Rb   37  --   1.73758728E+02  3.50628747E+01 -4.72877304E-02  8.10497932E+00
  56   56   56     Rb   37  --   1.68829258E+02  3.47201121E+01  9.35102317E-02  8.10874529E+00
  57   57   57     Tl   81  --   1.96817607E+02  7.60510346E+01  2.52835447E-01  1.41555205E+01
  58   58   58     Tl   81  --   1.91253256E+02  7.56403082E+01 -5.43048935E-01  1.41562172E+01
  59   59   59     Tl   81  --   1.94697286E+02  7.38971903E+01 -5.48425391E-01  1.41561285E+01
  60   60   60     Tl   81  --   1.93495467E+02  1.05329275E+02 -7.09499334E-02  1.41546050E+01
------------------------------------------------------------------------------------------------
  Sum                            6.27977108E+03  1.02584299E+03 -3.06200204E-11  4.07999998E+02
```

critic2 took 12.8 s, reading the grids included, with 16 threads (AMD EPYC).

The basins hold 408.000 of the cell's 408 valence electrons, and fill 930.57 of its 930.57 Å³. An atom's charge is the valence count that the calculation gives it, less the electrons N in its basin. Its radius is that of a sphere of the basin's volume.

| Site | Atoms | Fractional position | Valence | N | Charge (e) | Volume (Å³) | Radius (Å) |
| --- | --- | --- | --- | --- | --- | --- | --- |
| Rb1 | 1 | 0.929 0.289 0.090 | 9 | 8.109 | +0.891 | 25.22 | 1.82 |
| K1 | 1 | 0.727 0.040 0.912 | 9 | 8.106 | +0.894 | 20.12 | 1.69 |
| Rb2 | 1 | 0.135 0.138 0.412 | 9 | 8.107 | +0.893 | 25.33 | 1.82 |
| K2 | 1 | 0.603 0.624 0.090 | 9 | 8.109 | +0.891 | 20.05 | 1.69 |
| K3 | 1 | 0.194 0.520 0.594 | 9 | 8.103 | +0.897 | 20.79 | 1.71 |
| K4 | 1 | 0.404 0.376 0.907 | 9 | 8.106 | +0.894 | 20.50 | 1.70 |
| Rb3 | 1 | 0.806 0.471 0.407 | 9 | 8.105 | +0.895 | 25.75 | 1.83 |
| Rb4 | 1 | 0.468 0.800 0.413 | 9 | 8.109 | +0.891 | 25.02 | 1.81 |
| Tl1 | 1 | 0.532 0.187 0.593 | 15 | 14.155 | +0.845 | 29.17 | 1.91 |
| Tl2 | 1 | 0.265 0.959 0.091 | 15 | 14.156 | +0.844 | 28.34 | 1.89 |
| Tl3 | 1 | 0.874 0.856 0.589 | 15 | 14.156 | +0.844 | 28.85 | 1.90 |
| Tl4 | 1 | 0.075 0.707 0.910 | 15 | 14.155 | +0.845 | 28.67 | 1.90 |
| P1 | 1 | 0.287 0.892 0.681 | 5 | 1.296 | +3.704 | 3.14 | 0.91 |
| P2 | 1 | 0.451 0.222 0.175 | 5 | 1.296 | +3.704 | 3.17 | 0.91 |
| P3 | 1 | 0.383 0.439 0.317 | 5 | 1.301 | +3.699 | 3.20 | 0.91 |
| P4 | 1 | 0.206 0.106 0.825 | 5 | 1.297 | +3.703 | 3.19 | 0.91 |
| P5 | 1 | 0.943 0.227 0.684 | 5 | 1.299 | +3.701 | 3.16 | 0.91 |
| P6 | 1 | 0.129 0.558 0.170 | 5 | 1.297 | +3.703 | 3.15 | 0.91 |
| P7 | 1 | 0.058 0.769 0.317 | 5 | 1.298 | +3.702 | 3.15 | 0.91 |
| P8 | 1 | 0.877 0.442 0.825 | 5 | 1.298 | +3.702 | 3.17 | 0.91 |
| P9 | 1 | 0.619 0.562 0.681 | 5 | 1.298 | +3.702 | 3.20 | 0.91 |
| P10 | 1 | 0.787 0.886 0.179 | 5 | 1.302 | +3.698 | 3.22 | 0.92 |
| P11 | 1 | 0.709 0.101 0.321 | 5 | 1.297 | +3.703 | 3.16 | 0.91 |
| P12 | 1 | 0.558 0.779 0.821 | 5 | 1.297 | +3.703 | 3.20 | 0.91 |
| O1 | 1 | 0.487 0.871 0.719 | 6 | 7.567 | -1.567 | 13.90 | 1.49 |
| O2 | 1 | 0.489 0.361 0.215 | 6 | 7.567 | -1.567 | 14.51 | 1.51 |
| O3 | 1 | 0.184 0.465 0.276 | 6 | 7.567 | -1.567 | 14.12 | 1.50 |
| O4 | 1 | 0.180 0.964 0.785 | 6 | 7.567 | -1.567 | 14.00 | 1.50 |
| O5 | 1 | 0.850 0.105 0.684 | 6 | 7.500 | -1.500 | 17.25 | 1.60 |
| O6 | 1 | 0.255 0.208 0.176 | 6 | 7.508 | -1.508 | 17.51 | 1.61 |
| O7 | 1 | 0.799 0.223 0.323 | 6 | 7.515 | -1.515 | 17.71 | 1.62 |
| O8 | 1 | 0.399 0.128 0.828 | 6 | 7.505 | -1.505 | 18.01 | 1.63 |
| O9 | 1 | 0.301 0.980 0.578 | 6 | 7.502 | -1.502 | 16.96 | 1.59 |
| O10 | 1 | 0.573 0.203 0.071 | 6 | 7.512 | -1.512 | 18.13 | 1.63 |
| O11 | 1 | 0.360 0.357 0.423 | 6 | 7.511 | -1.511 | 18.29 | 1.63 |
| O12 | 1 | 0.075 0.122 0.926 | 6 | 7.504 | -1.504 | 17.46 | 1.61 |
| O13 | 1 | 0.144 0.198 0.720 | 6 | 7.567 | -1.567 | 14.13 | 1.50 |
| O14 | 1 | 0.160 0.698 0.210 | 6 | 7.567 | -1.567 | 13.90 | 1.49 |
| O15 | 1 | 0.856 0.793 0.282 | 6 | 7.565 | -1.565 | 14.36 | 1.51 |
| O16 | 1 | 0.841 0.300 0.789 | 6 | 7.566 | -1.566 | 14.52 | 1.51 |
| O17 | 1 | 0.520 0.443 0.682 | 6 | 7.509 | -1.509 | 18.32 | 1.64 |
| O18 | 1 | 0.934 0.542 0.165 | 6 | 7.514 | -1.514 | 17.96 | 1.62 |
| O19 | 1 | 0.476 0.561 0.313 | 6 | 7.515 | -1.515 | 18.04 | 1.63 |
| O20 | 1 | 0.073 0.456 0.826 | 6 | 7.509 | -1.509 | 18.17 | 1.63 |
| O21 | 1 | 0.963 0.314 0.581 | 6 | 7.511 | -1.511 | 17.87 | 1.62 |
| O22 | 1 | 0.261 0.537 0.070 | 6 | 7.505 | -1.505 | 17.74 | 1.62 |
| O23 | 1 | 0.048 0.680 0.420 | 6 | 7.507 | -1.507 | 17.92 | 1.62 |
| O24 | 1 | 0.750 0.465 0.926 | 6 | 7.508 | -1.508 | 17.92 | 1.62 |
| O25 | 1 | 0.820 0.532 0.717 | 6 | 7.566 | -1.566 | 14.17 | 1.50 |
| O26 | 1 | 0.815 0.027 0.218 | 6 | 7.568 | -1.568 | 14.24 | 1.50 |
| O27 | 1 | 0.511 0.128 0.280 | 6 | 7.567 | -1.567 | 14.15 | 1.50 |
| O28 | 1 | 0.522 0.638 0.785 | 6 | 7.568 | -1.568 | 14.23 | 1.50 |
| O29 | 1 | 0.203 0.767 0.679 | 6 | 7.498 | -1.498 | 17.47 | 1.61 |
| O30 | 1 | 0.593 0.863 0.181 | 6 | 7.506 | -1.506 | 17.67 | 1.62 |
| O31 | 1 | 0.143 0.893 0.317 | 6 | 7.504 | -1.504 | 17.14 | 1.60 |
| O32 | 1 | 0.754 0.800 0.814 | 6 | 7.497 | -1.497 | 17.27 | 1.60 |
| O33 | 1 | 0.642 0.648 0.576 | 6 | 7.506 | -1.506 | 17.72 | 1.62 |
| O34 | 1 | 0.909 0.873 0.073 | 6 | 7.499 | -1.499 | 17.35 | 1.61 |
| O35 | 1 | 0.686 0.014 0.425 | 6 | 7.502 | -1.502 | 17.05 | 1.60 |
| O36 | 1 | 0.443 0.797 0.928 | 6 | 7.500 | -1.500 | 17.48 | 1.61 |

For an error bar the charges were found again in r²SCAN with lighter settings: 500 eV, a 2×1×1 mesh, a grid of 90×128×144 points and no rVV10.

```
* Integrated atomic properties
# Integrable properties 1 to 4
# Id   cp   ncp   Name  Z   mult     Volume            Pop             Lap          electrons
  1    1    1      O    8   --   9.37968706E+01  9.48969819E+00  2.05518377E-01  7.56217514E+00
  2    2    2      O    8   --   9.81224082E+01  9.74210764E+00  9.30660032E-03  7.56444343E+00
  3    3    3      O    8   --   9.52944274E+01  9.47971315E+00 -3.61916055E-02  7.56140245E+00
  4    4    4      O    8   --   9.46550308E+01  9.55850428E+00  1.40563032E-01  7.56362165E+00
  5    5    5      O    8   --   1.16487968E+02  9.38883162E+00  1.19705405E-01  7.49404875E+00
  6    6    6      O    8   --   1.18119299E+02  9.48983525E+00  4.75404605E-01  7.50212589E+00
  7    7    7      O    8   --   1.19530413E+02  9.45170483E+00  3.74413198E-01  7.50960209E+00
  8    8    8      O    8   --   1.21467437E+02  9.50625978E+00 -4.14971981E-01  7.49834877E+00
  9    9    9      O    8   --   1.14237417E+02  9.50658867E+00  1.27552119E-01  7.49470046E+00
  10   10   10     O    8   --   1.21947508E+02  9.50299438E+00  3.59060002E-01  7.50396369E+00
  11   11   11     O    8   --   1.23024397E+02  9.51295842E+00 -1.05027689E-01  7.50249716E+00
  12   12   12     O    8   --   1.17400836E+02  9.43481252E+00 -1.23906138E-01  7.49571333E+00
  13   13   13     O    8   --   9.52854031E+01  9.57501140E+00  2.60776054E-01  7.56185623E+00
  14   14   14     O    8   --   9.39765496E+01  9.48932261E+00  4.63225669E-01  7.56370900E+00
  15   15   15     O    8   --   9.68855247E+01  9.50703741E+00 -2.32343055E-02  7.56025671E+00
  16   16   16     O    8   --   9.81610002E+01  9.48821205E+00 -1.30935237E-01  7.56276485E+00
  17   17   17     O    8   --   1.23634510E+02  9.57099825E+00  4.46839135E-03  7.50252873E+00
  18   18   18     O    8   --   1.21148904E+02  9.51243862E+00 -4.47149957E-01  7.50820685E+00
  19   19   19     O    8   --   1.21768809E+02  9.65673273E+00  2.50430568E-01  7.50898956E+00
  20   20   20     O    8   --   1.22502784E+02  9.46495054E+00 -6.54361343E-01  7.50130480E+00
  21   21   21     O    8   --   1.20392184E+02  9.44686602E+00 -2.09954670E-01  7.50349833E+00
  22   22   22     O    8   --   1.19427590E+02  9.47967473E+00  3.80342067E-02  7.49717579E+00
  23   23   23     O    8   --   1.20666662E+02  9.45314518E+00 -1.62368160E-01  7.49919785E+00
  24   24   24     O    8   --   1.20591518E+02  9.39810935E+00 -1.97462653E-01  7.50102818E+00
  25   25   25     O    8   --   9.56094628E+01  9.61836661E+00  1.55300685E-01  7.56097524E+00
  26   26   26     O    8   --   9.63363407E+01  9.46194717E+00  1.82108951E-01  7.56471448E+00
  27   27   27     O    8   --   9.54693469E+01  9.55852155E+00  7.28163742E-01  7.56186772E+00
  28   28   28     O    8   --   9.62607233E+01  9.69128184E+00  5.68125096E-01  7.56533323E+00
  29   29   29     O    8   --   1.17930552E+02  9.52598094E+00 -2.64728469E-01  7.49270813E+00
  30   30   30     O    8   --   1.19261558E+02  9.45319742E+00 -5.30030732E-01  7.50167677E+00
  31   31   31     O    8   --   1.15624515E+02  9.50127393E+00 -6.41146028E-02  7.49893098E+00
  32   32   32     O    8   --   1.16527842E+02  9.49569524E+00 -8.59635438E-01  7.49278147E+00
  33   33   33     O    8   --   1.19138320E+02  9.66961650E+00 -1.54583431E-02  7.49870116E+00
  34   34   34     O    8   --   1.16687851E+02  9.43154548E+00  1.48443996E+00  7.49119280E+00
  35   35   35     O    8   --   1.14685557E+02  9.60599365E+00  2.56956330E-01  7.49407985E+00
  36   36   36     O    8   --   1.17526341E+02  9.59073742E+00  1.99390115E-01  7.49250907E+00
  37   37   37     P    15  --   2.14798887E+01  1.19971921E+01  1.32556169E-01  1.31573184E+00
  38   38   38     P    15  --   2.16539196E+01  1.06638704E+01  2.91501038E-01  1.31331457E+00
  39   39   39     P    15  --   2.18856887E+01  1.07032780E+01  1.85429654E-02  1.31989940E+00
  40   40   40     P    15  --   2.17803030E+01  1.06544382E+01  5.34893740E-01  1.31598795E+00
  41   41   41     P    15  --   2.16303689E+01  1.12314747E+01 -3.79020770E-01  1.31873132E+00
  42   42   42     P    15  --   2.15346609E+01  1.05737114E+01  6.95075618E-02  1.31499884E+00
  43   43   43     P    15  --   2.15818497E+01  1.08608390E+01 -5.74848308E-02  1.31811975E+00
  44   44   44     P    15  --   2.16612161E+01  1.10128887E+01  8.44416083E-01  1.31674131E+00
  45   45   45     P    15  --   2.18926147E+01  1.23248182E+01 -5.42017740E-01  1.31769115E+00
  46   46   46     P    15  --   2.19990100E+01  1.10392505E+01  3.68171106E-01  1.31797941E+00
  47   47   47     P    15  --   2.16351355E+01  1.17932240E+01 -8.22976293E-01  1.31637948E+00
  48   48   48     P    15  --   2.18307576E+01  1.12090519E+01 -4.68533017E-02  1.31355391E+00
  49   49   49     K    19  --   1.35882002E+02  1.74192913E+01 -1.44065748E-01  8.10554733E+00
  50   50   50     K    19  --   1.35411853E+02  1.85847197E+01 -4.29924243E-01  8.10770364E+00
  51   51   51     K    19  --   1.40490801E+02  1.69359101E+01 -8.36758653E-02  8.10152340E+00
  52   52   52     K    19  --   1.38433179E+02  1.74641781E+01  1.26675671E-01  8.10464960E+00
  53   53   53     Rb   37  --   1.70318598E+02  3.48841237E+01  1.99902909E-01  8.10746843E+00
  54   54   54     Rb   37  --   1.70946544E+02  3.45891854E+01  7.15302097E-02  8.10573000E+00
  55   55   55     Rb   37  --   1.73808533E+02  3.43778066E+01  2.27415638E-01  8.10349536E+00
  56   56   56     Rb   37  --   1.68796226E+02  3.44558167E+01 -1.36739552E-02  8.10807892E+00
  57   57   57     Tl   81  --   1.96645975E+02  8.15280166E+01  8.37134750E-01  1.41542929E+01
  58   58   58     Tl   81  --   1.91100944E+02  8.57350098E+01 -3.08207594E+00  1.41552411E+01
  59   59   59     Tl   81  --   1.94499604E+02  7.32419770E+01  5.27914019E-01  1.41551264E+01
  60   60   60     Tl   81  --   1.93287543E+02  7.46867989E+01 -8.11804951E-01  1.41533750E+01
------------------------------------------------------------------------------------------------
  Sum                            6.27977108E+03  1.00067754E+03  1.25911503E-11  4.07999992E+02
```

critic2 took 7.1 s, reading the grids included, with 16 threads (AMD EPYC).

Then they were found with those settings in the hybrid HSE06.

```
       N       E                     dE             d eps       ncg     rms          rms(c)
DAV:   1    -0.501394327743E+03   -0.50139E+03   -0.52863E+00  1112   0.846E+00    0.692E+00
DAV:   2    -0.501454434147E+03   -0.60106E-01   -0.51364E-01  1600   0.304E+00    0.838E+00
DAV:   3    -0.501453578841E+03    0.85531E-03   -0.76213E-02  1640   0.107E+00    0.715E+00
DAV:   4    -0.501452278084E+03    0.13008E-02   -0.16713E-02  1216   0.489E-01    0.565E+00
DAV:   5    -0.501451095944E+03    0.11821E-02   -0.42907E-03   640   0.267E-01    0.444E+00
DAV:   6    -0.501450326870E+03    0.76907E-03   -0.22495E-03   640   0.234E-01    0.342E+00
DAV:   7    -0.501449924261E+03    0.40261E-03   -0.15982E-03   584   0.220E-01    0.260E+00
DAV:   8    -0.501449739910E+03    0.18435E-03   -0.11933E-03   544   0.215E-01    0.194E+00
DAV:   9    -0.501449687676E+03    0.52234E-04   -0.10345E-03   544   0.196E-01    0.145E+00
DAV:  10    -0.501449700137E+03   -0.12460E-04   -0.86703E-04   512   0.179E-01    0.108E+00
DAV:  11    -0.501449733577E+03   -0.33440E-04   -0.67762E-04   496   0.163E-01    0.800E-01
DAV:  12    -0.501449772302E+03   -0.38725E-04   -0.53738E-04   496   0.143E-01    0.592E-01
DAV:  13    -0.501449807231E+03   -0.34929E-04   -0.41182E-04   496   0.128E-01    0.434E-01
DAV:  14    -0.501449836179E+03   -0.28948E-04   -0.31632E-04   496   0.109E-01
   1 F= -.50144984E+03 E0= -.50144984E+03  d E =-.651281E-46
```

```
* Integrated atomic properties
# Integrable properties 1 to 4
# Id   cp   ncp   Name  Z   mult     Volume            Pop             Lap          electrons
  1    1    1      O    8   --   9.38664185E+01  9.48655495E+00  2.44573898E-01  7.55972199E+00
  2    2    2      O    8   --   9.80794126E+01  9.73793284E+00  1.37192118E-02  7.55990819E+00
  3    3    3      O    8   --   9.52461166E+01  9.47549689E+00 -3.48073776E-02  7.55692955E+00
  4    4    4      O    8   --   9.47126828E+01  9.55521766E+00  9.32033021E-02  7.56120001E+00
  5    5    5      O    8   --   1.16693838E+02  9.39272019E+00  1.47460455E-01  7.49866941E+00
  6    6    6      O    8   --   1.18201272E+02  9.49233555E+00  4.07292318E-01  7.50402573E+00
  7    7    7      O    8   --   1.19486794E+02  9.45228910E+00  3.79838744E-01  7.50901647E+00
  8    8    8      O    8   --   1.21563101E+02  9.50890633E+00 -3.69225786E-01  7.50100301E+00
  9    9    9      O    8   --   1.14347991E+02  9.50965879E+00  1.14036330E-01  7.49800965E+00
  10   10   10     O    8   --   1.21876433E+02  9.50331421E+00  3.53094698E-01  7.50336748E+00
  11   11   11     O    8   --   1.23042632E+02  9.51423210E+00 -8.95668533E-02  7.50337355E+00
  12   12   12     O    8   --   1.17448533E+02  9.43744968E+00 -1.07364150E-01  7.49792332E+00
  13   13   13     O    8   --   9.53261009E+01  9.57176338E+00  2.98598196E-01  7.55904925E+00
  14   14   14     O    8   --   9.40180713E+01  9.48597452E+00  4.68767036E-01  7.56069729E+00
  15   15   15     O    8   --   9.68717332E+01  9.50318995E+00 -3.44276056E-02  7.55639199E+00
  16   16   16     O    8   --   9.81354442E+01  9.48414186E+00 -1.33078624E-01  7.55887700E+00
  17   17   17     O    8   --   1.23657810E+02  9.57277135E+00  2.18391565E-02  7.50389171E+00
  18   18   18     O    8   --   1.21122911E+02  9.51311903E+00 -4.28933468E-01  7.50769888E+00
  19   19   19     O    8   --   1.21648930E+02  9.65608726E+00  2.39962716E-01  7.50723699E+00
  20   20   20     O    8   --   1.22593663E+02  9.46737979E+00 -6.71884911E-01  7.50343616E+00
  21   21   21     O    8   --   1.20340984E+02  9.44755616E+00 -2.09146745E-01  7.50351524E+00
  22   22   22     O    8   --   1.19457087E+02  9.48187733E+00  4.11780393E-02  7.49855049E+00
  23   23   23     O    8   --   1.20714033E+02  9.45546135E+00 -1.65970009E-01  7.50092860E+00
  24   24   24     O    8   --   1.20547955E+02  9.39874979E+00 -2.00417673E-01  7.50071712E+00
  25   25   25     O    8   --   9.56048263E+01  9.61395456E+00  1.72364268E-01  7.55736819E+00
  26   26   26     O    8   --   9.63416716E+01  9.45798488E+00  1.77288240E-01  7.56079961E+00
  27   27   27     O    8   --   9.54512064E+01  9.55413843E+00  6.64079241E-01  7.55790128E+00
  28   28   28     O    8   --   9.62564320E+01  9.68720994E+00  5.67699057E-01  7.56153695E+00
  29   29   29     O    8   --   1.18167823E+02  9.53091333E+00 -2.67846078E-01  7.49793440E+00
  30   30   30     O    8   --   1.19299941E+02  9.45528209E+00 -5.33908619E-01  7.50338260E+00
  31   31   31     O    8   --   1.15740282E+02  9.50363859E+00 -1.76745994E-01  7.50151191E+00
  32   32   32     O    8   --   1.16735623E+02  9.50009319E+00 -8.23682821E-01  7.49777810E+00
  33   33   33     O    8   --   1.19186837E+02  9.67141873E+00 -2.98967249E-02  7.50064654E+00
  34   34   34     O    8   --   1.16851021E+02  9.43565181E+00  1.46605592E+00  7.49555850E+00
  35   35   35     O    8   --   1.14867959E+02  9.60957971E+00  2.67389337E-01  7.49820353E+00
  36   36   36     O    8   --   1.17692942E+02  9.59523232E+00  2.74522061E-01  7.49708111E+00
  37   37   37     P    15  --   2.14828266E+01  1.20070463E+01  1.04387798E-01  1.32546290E+00
  38   38   38     P    15  --   2.16424912E+01  1.06732715E+01  2.94105651E-01  1.32260501E+00
  39   39   39     P    15  --   2.18725056E+01  1.07128329E+01  1.86466258E-02  1.32928788E+00
  40   40   40     P    15  --   2.17590192E+01  1.06634859E+01  5.35712540E-01  1.32507731E+00
  41   41   41     P    15  --   2.16283311E+01  1.12411808E+01 -3.76882331E-01  1.32829319E+00
  42   42   42     P    15  --   2.15272143E+01  1.05831266E+01  7.96864611E-02  1.32429396E+00
  43   43   43     P    15  --   2.15816702E+01  1.08705234E+01 -6.92955457E-02  1.32770337E+00
  44   44   44     P    15  --   2.16439419E+01  1.10219090E+01  8.43982806E-01  1.32571341E+00
  45   45   45     P    15  --   2.18777258E+01  1.23344154E+01 -5.47521539E-01  1.32718486E+00
  46   46   46     P    15  --   2.19686753E+01  1.10482586E+01  3.55880626E-01  1.32693207E+00
  47   47   47     P    15  --   2.16346985E+01  1.18031847E+01 -8.19910181E-01  1.32617046E+00
  48   48   48     P    15  --   2.18036154E+01  1.12183073E+01 -4.44694792E-02  1.32272171E+00
  49   49   49     K    19  --   1.36135117E+02  1.74165353E+01 -1.62487915E-01  8.10357785E+00
  50   50   50     K    19  --   1.35634712E+02  1.85821287E+01 -4.37656547E-01  8.10486118E+00
  51   51   51     K    19  --   1.40795535E+02  1.69332593E+01 -9.87025514E-02  8.09919287E+00
  52   52   52     K    19  --   1.38695058E+02  1.74615096E+01  1.21158165E-01  8.10194481E+00
  53   53   53     Rb   37  --   1.70437570E+02  3.48810934E+01  2.06727167E-01  8.10374141E+00
  54   54   54     Rb   37  --   1.71128271E+02  3.45864238E+01  5.86713648E-02  8.10307003E+00
  55   55   55     Rb   37  --   1.73967163E+02  3.43750510E+01  2.20946462E-01  8.10004163E+00
  56   56   56     Rb   37  --   1.68930448E+02  3.44527871E+01 -6.23090013E-03  8.10538494E+00
  57   57   57     Tl   81  --   1.95870082E+02  8.15030211E+01  7.22562381E-01  1.41304479E+01
  58   58   58     Tl   81  --   1.90312366E+02  8.57101214E+01 -2.80074621E+00  1.41312508E+01
  59   59   59     Tl   81  --   1.93746762E+02  7.32168906E+01  4.85681410E-01  1.41316619E+01
  60   60   60     Tl   81  --   1.92498763E+02  7.46618408E+01 -8.20305046E-01  1.41295283E+01
------------------------------------------------------------------------------------------------
  Sum                            6.27977108E+03  1.00067748E+03 -2.62034838E-12  4.07999992E+02
```

The error bar is the root of the sum of the squares of the two changes in each element's mean. It covers the settings and the choice between these two functionals, and not the choice of how to divide space.

| Element | First run (e) | Lighter settings (e) | HSE06 (e) | ± |
| --- | --- | --- | --- | --- |
| Rb | +0.893 | +0.894 | +0.897 | 0.003 |
| K | +0.894 | +0.895 | +0.898 | 0.003 |
| Tl | +0.844 | +0.846 | +0.869 | 0.024 |
| P | +3.702 | +3.683 | +3.674 | 0.021 |
| O | -1.526 | -1.521 | -1.521 | 0.006 |

Hirshfeld's rule divides space otherwise. It shares the density at each point among the atoms in proportion to their free, neutral densities, and usually gives smaller charges. Here it was applied to the smooth valence density of the first run.

```
* Integrated atomic properties
# Integrable properties 1 to 4
# Id   cp   ncp   Name  Z   mult     Volume            Pop             Lap          electrons
  1    1    1      O    8   --   5.61595138E+01  8.12563597E+00 -2.97991397E+00  6.15843529E+00
  2    2    2      O    8   --   5.72289396E+01  8.18462711E+00 -3.03834821E+00  6.14758454E+00
  3    3    3      O    8   --   5.66386267E+01  8.17006537E+00 -3.01842609E+00  6.15189562E+00
  4    4    4      O    8   --   5.65033931E+01  8.13003023E+00 -2.97526018E+00  6.15967023E+00
  5    5    5      O    8   --   6.90901252E+01  8.34703016E+00 -2.36549040E+00  6.30982698E+00
  6    6    6      O    8   --   6.97188125E+01  8.29866815E+00 -2.37157837E+00  6.31566400E+00
  7    7    7      O    8   --   7.11306518E+01  8.30952774E+00 -2.34740561E+00  6.32812006E+00
  8    8    8      O    8   --   7.17720876E+01  8.42872215E+00 -2.36071353E+00  6.31653587E+00
  9    9    9      O    8   --   6.94051869E+01  8.35195821E+00 -2.34304886E+00  6.32005324E+00
  10   10   10     O    8   --   7.20467819E+01  8.34439514E+00 -2.36157422E+00  6.32008665E+00
  11   11   11     O    8   --   7.17024734E+01  8.32470303E+00 -2.37487496E+00  6.31439540E+00
  12   12   12     O    8   --   7.00554515E+01  8.34420605E+00 -2.34762628E+00  6.31696479E+00
  13   13   13     O    8   --   5.65022048E+01  8.12026527E+00 -2.98706138E+00  6.15291869E+00
  14   14   14     O    8   --   5.59290451E+01  8.16576439E+00 -3.00742192E+00  6.15359721E+00
  15   15   15     O    8   --   5.74105209E+01  8.16834981E+00 -2.99793249E+00  6.15492552E+00
  16   16   16     O    8   --   5.75691938E+01  8.35663910E+00 -3.04307774E+00  6.15077488E+00
  17   17   17     O    8   --   7.17701991E+01  8.30674113E+00 -2.35377187E+00  6.31584154E+00
  18   18   18     O    8   --   7.18056714E+01  8.33995824E+00 -2.35599410E+00  6.32221077E+00
  19   19   19     O    8   --   7.12620535E+01  8.31012303E+00 -2.35442934E+00  6.32323289E+00
  20   20   20     O    8   --   7.17119396E+01  8.31693156E+00 -2.36401184E+00  6.31278802E+00
  21   21   21     O    8   --   7.18484172E+01  8.36148803E+00 -2.32902508E+00  6.32459448E+00
  22   22   22     O    8   --   7.07423960E+01  8.29980699E+00 -2.36027236E+00  6.31491944E+00
  23   23   23     O    8   --   7.13865444E+01  8.33828628E+00 -2.37006773E+00  6.31396935E+00
  24   24   24     O    8   --   7.17613723E+01  8.35085948E+00 -2.35473978E+00  6.31852815E+00
  25   25   25     O    8   --   5.71563412E+01  8.16052370E+00 -2.99012726E+00  6.15848327E+00
  26   26   26     O    8   --   5.71052292E+01  8.23912691E+00 -3.01669779E+00  6.15466195E+00
  27   27   27     O    8   --   5.70078412E+01  8.17757006E+00 -3.00711958E+00  6.15747298E+00
  28   28   28     O    8   --   5.70596146E+01  8.13816003E+00 -2.99473280E+00  6.15283954E+00
  29   29   29     O    8   --   6.98764566E+01  8.44320957E+00 -2.39078379E+00  6.30775390E+00
  30   30   30     O    8   --   7.03054914E+01  8.30107405E+00 -2.34650389E+00  6.31419760E+00
  31   31   31     O    8   --   6.94959353E+01  8.34354234E+00 -2.36226039E+00  6.31904610E+00
  32   32   32     O    8   --   6.88201461E+01  8.30013476E+00 -2.37201078E+00  6.30790998E+00
  33   33   33     O    8   --   7.00589012E+01  8.33329453E+00 -2.37853388E+00  6.31616051E+00
  34   34   34     O    8   --   6.90364111E+01  8.41087896E+00 -2.38120168E+00  6.30682239E+00
  35   35   35     O    8   --   6.85901073E+01  8.33003117E+00 -2.37826661E+00  6.31187506E+00
  36   36   36     O    8   --   6.96652929E+01  8.32325987E+00 -2.36181524E+00  6.30722001E+00
  37   37   37     P    15  --   1.04669116E+02  1.45158337E+01  5.86871753E+00  4.57904888E+00
  38   38   38     P    15  --   1.06528455E+02  1.41482688E+01  5.82143473E+00  4.56724915E+00
  39   39   39     P    15  --   1.08721761E+02  1.46082798E+01  5.79106203E+00  4.56388020E+00
  40   40   40     P    15  --   1.06997140E+02  1.44081158E+01  5.84496106E+00  4.56979108E+00
  41   41   41     P    15  --   1.06896058E+02  1.59885153E+01  5.80322580E+00  4.57207928E+00
  42   42   42     P    15  --   1.05518892E+02  1.42754770E+01  5.82023182E+00  4.57134325E+00
  43   43   43     P    15  --   1.05219182E+02  1.45763388E+01  5.82679708E+00  4.57215786E+00
  44   44   44     P    15  --   1.06592963E+02  1.41704314E+01  5.84531054E+00  4.57042701E+00
  45   45   45     P    15  --   1.08837177E+02  1.42526063E+01  5.83281729E+00  4.56756563E+00
  46   46   46     P    15  --   1.08310540E+02  1.53342293E+01  5.81668241E+00  4.56953691E+00
  47   47   47     P    15  --   1.07083434E+02  1.43011151E+01  5.83980184E+00  4.57291677E+00
  48   48   48     P    15  --   1.07460901E+02  1.46597859E+01  5.85243229E+00  4.57498440E+00
  49   49   49     K    19  --   1.96681419E+02  1.86075187E+01  2.14870859E+00  8.71135131E+00
  50   50   50     K    19  --   1.96332900E+02  1.82754466E+01  2.11134827E+00  8.70460610E+00
  51   51   51     K    19  --   2.02944330E+02  2.34056273E+01  2.04954249E+00  8.68938476E+00
  52   52   52     K    19  --   2.00626708E+02  1.80616401E+01  2.08917441E+00  8.69303567E+00
  53   53   53     Rb   37  --   2.26074095E+02  3.53931838E+01  2.16066049E+00  8.67953365E+00
  54   54   54     Rb   37  --   2.26394018E+02  3.51627252E+01  2.18172536E+00  8.69248119E+00
  55   55   55     Rb   37  --   2.30332073E+02  3.56341286E+01  2.12041427E+00  8.67009102E+00
  56   56   56     Rb   37  --   2.24530094E+02  3.53138967E+01  2.20613918E+00  8.69491515E+00
  57   57   57     Tl   81  --   2.31951395E+02  7.64252794E+01  1.38632875E+00  1.45358113E+01
  58   58   58     Tl   81  --   2.26372374E+02  7.60283126E+01  1.44524527E+00  1.45501431E+01
  59   59   59     Tl   81  --   2.30164749E+02  7.42837249E+01  1.43186014E+00  1.45481944E+01
  60   60   60     Tl   81  --   2.29201933E+02  1.05716922E+02  1.44749837E+00  1.45474928E+01
------------------------------------------------------------------------------------------------
  Sum                            6.27977108E+03  1.02584299E+03 -7.02933267E-11  4.07999998E+02
```

critic2 took 25.0 s, reading the grids included, with 16 threads (AMD EPYC).

| Element | Valence | Mean N | Hirshfeld charge (e) | Bader charge (e) |
| --- | --- | --- | --- | --- |
| Rb | 9 | 8.684 | +0.316 | +0.893 |
| K | 9 | 8.700 | +0.300 | +0.894 |
| Tl | 15 | 14.545 | +0.455 | +0.844 |
| P | 5 | 4.571 | +0.429 | +3.702 |
| O | 6 | 6.262 | -0.262 | -1.526 |

The nominal charges are oxidation states that were assumed with the composition, and not calculated, so they need not be this structure's. Against them the mean Bader charges are Rb +0.89 for +1 (89%), K +0.89 for +1 (89%), Tl +0.84 for +1 (84%), P +3.70 for +5 (74%) and O -1.53 for -2 (76%).

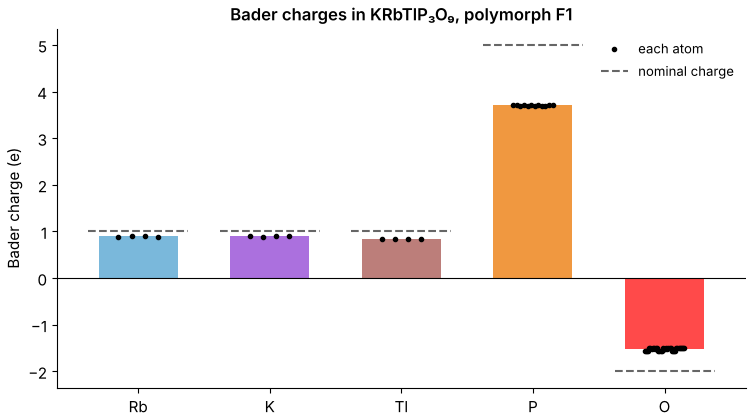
Ordering F1-2576 (P1). The Bader charge of each atom (dots) and each element's mean (bars), with the assumed nominal charges (dashed).

Neighbours are pairs with no third atom in the sphere that they span, and within 1.2 times either atom's nearest distance, with each distance scaled by the two covalent radii. A contact with under a fifth of the density of the densest one between the same elements is left out, as is one whose line dips twice. Along each pair's straight line the density of all electrons was interpolated, and its least value found. That lies close to the bond critical point of an unbent bond. It is low where closed shells touch, and higher where electrons are shared. Its place divides the distance into two radii.

| Pair | Distance (Å) | In the cell | Least density (e/Å³) | First radius (Å) | Second radius (Å) |
| --- | --- | --- | --- | --- | --- |
| P4–O12 | 1.484 | 1 | 1.709 | 0.61 | 0.88 |
| P5–O21 | 1.484 | 1 | 1.706 | 0.61 | 0.88 |
| P8–O24 | 1.484 | 1 | 1.705 | 0.61 | 0.88 |
| P1–O9 | 1.485 | 1 | 1.704 | 0.61 | 0.88 |
| P3–O19 | 1.485 | 1 | 1.704 | 0.61 | 0.88 |
| P10–O30 | 1.485 | 1 | 1.703 | 0.61 | 0.88 |
| P11–O7 | 1.485 | 1 | 1.705 | 0.61 | 0.88 |
| P12–O36 | 1.485 | 1 | 1.704 | 0.61 | 0.88 |
| P2–O10 | 1.486 | 1 | 1.701 | 0.61 | 0.88 |
| P3–O11 | 1.486 | 1 | 1.699 | 0.61 | 0.88 |
| P6–O18 | 1.486 | 1 | 1.700 | 0.61 | 0.88 |
| P9–O33 | 1.486 | 1 | 1.699 | 0.61 | 0.88 |
| P2–O6 | 1.487 | 1 | 1.698 | 0.61 | 0.88 |
| P9–O17 | 1.487 | 1 | 1.697 | 0.61 | 0.88 |
| P10–O34 | 1.487 | 1 | 1.694 | 0.61 | 0.88 |
| P11–O35 | 1.487 | 1 | 1.696 | 0.61 | 0.88 |
| P6–O22 | 1.488 | 1 | 1.691 | 0.61 | 0.88 |
| P7–O23 | 1.488 | 1 | 1.691 | 0.61 | 0.88 |
| P7–O31 | 1.488 | 1 | 1.694 | 0.61 | 0.88 |
| P4–O8 | 1.489 | 1 | 1.691 | 0.61 | 0.88 |
| P8–O20 | 1.490 | 1 | 1.688 | 0.61 | 0.88 |
| P12–O32 | 1.490 | 1 | 1.684 | 0.61 | 0.88 |
| P5–O5 | 1.491 | 1 | 1.683 | 0.61 | 0.88 |
| P1–O29 | 1.492 | 1 | 1.678 | 0.61 | 0.88 |
| P12–O28 | 1.609 | 1 | 1.247 | 0.64 | 0.97 |
| P1–O1 | 1.611 | 1 | 1.238 | 0.64 | 0.97 |
| P1–O4 | 1.613 | 1 | 1.238 | 0.65 | 0.97 |
| P2–O2 | 1.613 | 1 | 1.237 | 0.65 | 0.97 |
| P5–O13 | 1.613 | 1 | 1.235 | 0.65 | 0.97 |
| P7–O15 | 1.614 | 1 | 1.236 | 0.65 | 0.97 |
| P9–O28 | 1.615 | 1 | 1.229 | 0.65 | 0.97 |
| P10–O26 | 1.615 | 1 | 1.228 | 0.65 | 0.97 |
| P11–O27 | 1.615 | 1 | 1.230 | 0.65 | 0.97 |
| P6–O14 | 1.616 | 1 | 1.229 | 0.65 | 0.97 |
| P3–O3 | 1.617 | 1 | 1.227 | 0.65 | 0.97 |
| P4–O13 | 1.617 | 1 | 1.227 | 0.65 | 0.97 |
| P6–O3 | 1.617 | 1 | 1.229 | 0.65 | 0.97 |
| P9–O25 | 1.617 | 1 | 1.226 | 0.65 | 0.97 |
| P11–O26 | 1.617 | 1 | 1.225 | 0.65 | 0.97 |
| P5–O16 | 1.618 | 1 | 1.225 | 0.65 | 0.97 |
| P8–O16 | 1.618 | 1 | 1.227 | 0.65 | 0.97 |
| P8–O25 | 1.618 | 1 | 1.225 | 0.65 | 0.97 |
| P12–O1 | 1.618 | 1 | 1.220 | 0.65 | 0.97 |
| P7–O14 | 1.619 | 1 | 1.222 | 0.65 | 0.97 |
| P2–O27 | 1.620 | 1 | 1.217 | 0.65 | 0.97 |
| P4–O4 | 1.620 | 1 | 1.214 | 0.65 | 0.97 |
| P3–O2 | 1.622 | 1 | 1.211 | 0.65 | 0.97 |
| P10–O15 | 1.624 | 1 | 1.205 | 0.65 | 0.97 |
| Tl2–O31 | 2.813 | 1 | 0.150 | 1.49 | 1.32 |
| Tl2–O36 | 2.838 | 1 | 0.132 | 1.53 | 1.31 |
| Tl4–O34 | 2.840 | 1 | 0.132 | 1.53 | 1.31 |
| Tl2–O6 | 2.867 | 1 | 0.140 | 1.52 | 1.35 |
| Tl4–O29 | 2.868 | 1 | 0.136 | 1.55 | 1.32 |
| Tl4–O32 | 2.870 | 1 | 0.124 | 1.55 | 1.32 |
| Tl4–O20 | 2.884 | 1 | 0.134 | 1.53 | 1.36 |
| Tl2–O30 | 2.885 | 1 | 0.120 | 1.56 | 1.33 |
| Tl4–O22 | 2.921 | 1 | 0.126 | 1.58 | 1.34 |
| Rb1–O12 | 2.809 | 1 | 0.115 | 1.49 | 1.32 |
| Rb1–O6 | 2.815 | 1 | 0.113 | 1.49 | 1.32 |
| Rb4–O33 | 2.815 | 1 | 0.114 | 1.49 | 1.32 |
| Rb2–O9 | 2.833 | 1 | 0.108 | 1.50 | 1.33 |
| Rb4–O19 | 2.841 | 1 | 0.108 | 1.51 | 1.34 |
| Rb3–O7 | 2.847 | 1 | 0.105 | 1.51 | 1.34 |
| Rb3–O21 | 2.867 | 1 | 0.101 | 1.52 | 1.35 |
| Rb2–O31 | 2.869 | 1 | 0.100 | 1.52 | 1.35 |
| Rb1–O18 | 2.871 | 1 | 0.111 | 1.52 | 1.35 |
| Rb4–O30 | 2.876 | 1 | 0.107 | 1.52 | 1.35 |
| Rb4–O35 | 2.882 | 1 | 0.104 | 1.53 | 1.35 |
| Rb4–O31 | 2.884 | 1 | 0.109 | 1.53 | 1.36 |
| Rb1–O10 | 2.897 | 1 | 0.103 | 1.54 | 1.36 |
| Rb1–O7 | 2.900 | 1 | 0.103 | 1.54 | 1.36 |
| Rb3–O19 | 2.900 | 1 | 0.105 | 1.54 | 1.36 |
| Rb2–O7 | 2.901 | 1 | 0.104 | 1.54 | 1.36 |
| Rb2–O6 | 2.924 | 1 | 0.098 | 1.55 | 1.37 |
| Rb3–O23 | 2.951 | 1 | 0.091 | 1.56 | 1.39 |
| Rb2–O11 | 2.953 | 1 | 0.090 | 1.57 | 1.39 |
| Rb4–O9 | 2.954 | 1 | 0.093 | 1.57 | 1.39 |
| Rb1–O24 | 2.970 | 1 | 0.091 | 1.57 | 1.40 |
| Rb3–O33 | 2.970 | 1 | 0.090 | 1.57 | 1.40 |
| Rb2–O21 | 2.973 | 1 | 0.089 | 1.58 | 1.40 |
| Rb3–O18 | 2.999 | 1 | 0.084 | 1.56 | 1.44 |
| Rb2–O27 | 3.086 | 1 | 0.064 | 1.64 | 1.45 |
| Rb3–O3 | 3.090 | 1 | 0.063 | 1.64 | 1.45 |
| Rb4–O15 | 3.155 | 1 | 0.055 | 1.67 | 1.48 |
| Rb1–O26 | 3.170 | 1 | 0.053 | 1.68 | 1.49 |
| K2–O24 | 2.753 | 1 | 0.098 | 1.40 | 1.35 |
| K1–O10 | 2.756 | 1 | 0.097 | 1.41 | 1.35 |
| K4–O22 | 2.757 | 1 | 0.097 | 1.41 | 1.35 |
| K2–O19 | 2.783 | 1 | 0.100 | 1.42 | 1.36 |
| K2–O18 | 2.792 | 1 | 0.089 | 1.42 | 1.37 |
| K4–O17 | 2.792 | 1 | 0.098 | 1.42 | 1.37 |
| K2–O30 | 2.795 | 1 | 0.099 | 1.43 | 1.37 |
| K3–O17 | 2.813 | 1 | 0.094 | 1.43 | 1.38 |
| K2–O22 | 2.814 | 1 | 0.092 | 1.44 | 1.38 |
| K4–O20 | 2.814 | 1 | 0.084 | 1.44 | 1.38 |
| K1–O12 | 2.820 | 1 | 0.090 | 1.44 | 1.38 |
| K1–O5 | 2.823 | 1 | 0.091 | 1.44 | 1.38 |
| K1–O8 | 2.826 | 1 | 0.082 | 1.44 | 1.38 |
| K4–O8 | 2.829 | 1 | 0.091 | 1.44 | 1.39 |
| K1–O32 | 2.837 | 1 | 0.091 | 1.45 | 1.39 |
| K4–O24 | 2.845 | 1 | 0.086 | 1.45 | 1.39 |
| K3–O23 | 2.855 | 1 | 0.077 | 1.46 | 1.40 |
| K3–O29 | 2.855 | 1 | 0.076 | 1.46 | 1.40 |
| K3–O20 | 2.862 | 1 | 0.085 | 1.46 | 1.40 |
| K3–O21 | 2.868 | 1 | 0.082 | 1.46 | 1.41 |
| K2–O36 | 2.869 | 1 | 0.082 | 1.46 | 1.41 |
| K3–O11 | 2.881 | 1 | 0.080 | 1.47 | 1.41 |
| K1–O34 | 2.914 | 1 | 0.075 | 1.46 | 1.46 |
| K4–O10 | 2.924 | 1 | 0.074 | 1.46 | 1.46 |
| K2–O2 | 3.161 | 1 | 0.040 | 1.61 | 1.55 |
| Tl2–Tl4 | 3.936 | 1 | 0.034 | 1.97 | 1.97 |
| Rb2–Tl1 | 3.930 | 1 | 0.025 | 1.89 | 2.04 |
| Rb4–Tl3 | 3.969 | 1 | 0.024 | 1.91 | 2.06 |
| Rb2–Tl3 | 3.993 | 1 | 0.022 | 1.92 | 2.08 |
| Rb3–Tl1 | 4.108 | 1 | 0.018 | 1.97 | 2.14 |
| K1–Tl2 | 3.979 | 1 | 0.017 | 1.79 | 2.19 |
| K2–Tl4 | 4.050 | 1 | 0.015 | 1.82 | 2.23 |
| K3–Rb3 | 3.927 | 1 | 0.013 | 1.88 | 2.04 |
| K1–Rb1 | 3.935 | 1 | 0.015 | 1.89 | 2.05 |
| K3–Rb4 | 4.062 | 1 | 0.009 | 1.95 | 2.11 |
| K4–Rb1 | 4.096 | 1 | 0.009 | 1.97 | 2.13 |

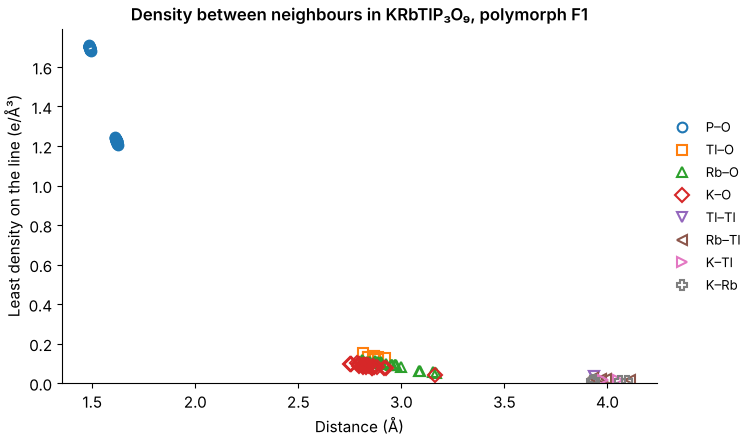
Ordering F1-2576 (P1). The least electron density on the straight line between each pair of neighbours, against their distance.

This is the density in e/Å³ along the densest contact of each pair of elements, against the share of the way from the first atom to the second.

| Share | P–O, 1.48 Å | Tl–O, 2.81 Å | Rb–O, 2.81 Å | K–O, 2.78 Å | Tl–Tl, 3.94 Å | Rb–Tl, 3.93 Å | K–Tl, 3.98 Å | K–Rb, 3.94 Å |
| --- | --- | --- | --- | --- | --- | --- | --- | --- |
| 0.15 | 47.1 | 21.7 | 10.2 | 4.65 | 7.86 | 3.01 | 2.88 | 2.94 |
| 0.20 | 19.3 | 9.34 | 3.38 | 3.27 | 2.35 | 1.49 | 1.22 | 1.27 |
| 0.25 | 7.57 | 3.9 | 2 | 1.92 | 0.81 | 0.669 | 0.441 | 0.463 |
| 0.30 | 3.33 | 1.68 | 1.19 | 0.992 | 0.326 | 0.273 | 0.152 | 0.162 |
| 0.35 | 2 | 0.791 | 0.658 | 0.486 | 0.146 | 0.11 | 0.0549 | 0.0588 |
| 0.40 | 1.71 | 0.408 | 0.351 | 0.239 | 0.0724 | 0.0474 | 0.024 | 0.0253 |
| 0.45 | 1.79 | 0.236 | 0.194 | 0.133 | 0.0422 | 0.0272 | 0.017 | 0.0156 |
| 0.50 | 2.02 | 0.163 | 0.126 | 0.1 | 0.0342 | 0.0259 | 0.0208 | 0.0152 |
| 0.55 | 2.35 | 0.153 | 0.119 | 0.116 | 0.0421 | 0.0381 | 0.035 | 0.0223 |
| 0.60 | 2.81 | 0.2 | 0.168 | 0.183 | 0.0722 | 0.0716 | 0.0683 | 0.0449 |
| 0.65 | 3.4 | 0.324 | 0.292 | 0.324 | 0.146 | 0.148 | 0.142 | 0.108 |
| 0.70 | 4.18 | 0.589 | 0.557 | 0.608 | 0.326 | 0.333 | 0.317 | 0.27 |
| 0.75 | 5.12 | 1.15 | 1.12 | 1.19 | 0.81 | 0.821 | 0.776 | 0.664 |
| 0.80 | 6.25 | 2.25 | 2.23 | 2.33 | 2.35 | 2.37 | 2.24 | 1.49 |
| 0.85 | 9.24 | 4.24 | 4.23 | 4.35 | 7.86 | 7.9 | 7.54 | 3 |

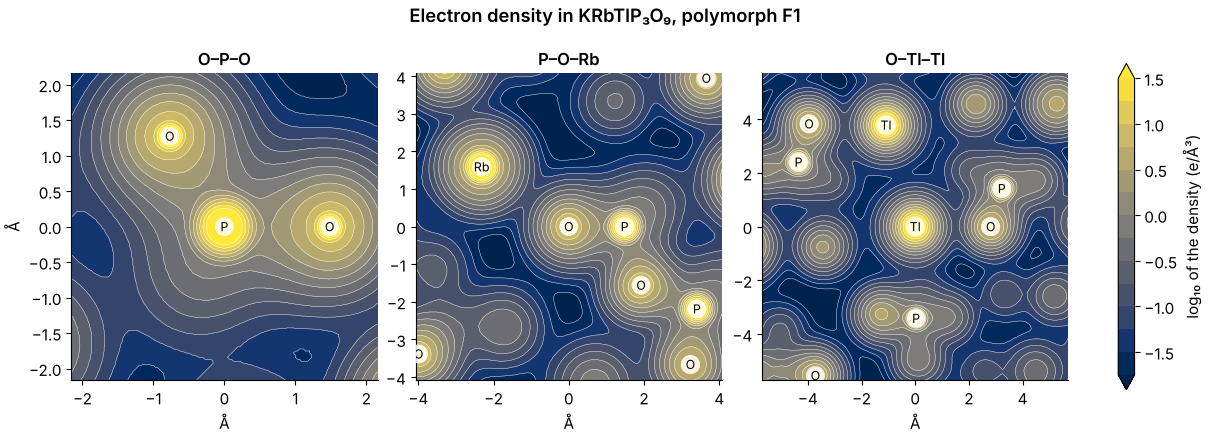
Ordering F1-2576 (P1). The density of all electrons in planes through O–P–O, P–O–Rb and O–Tl–Tl, with contours a quarter of a decade apart. Atoms within 0.35 Å of a plane are labelled.

The electron localisation function, ELF, is near 1 where electrons pair, 0.5 in a uniform gas, and near 0 between closed shells. It was found from the smooth valence orbitals on a grid of 48×64×72 points, so it is only qualitative near a nucleus, and means nothing inside the cores. These are its values along the same lines.

| Share | P–O | Tl–O | Rb–O | K–O | Tl–Tl | Rb–Tl | K–Tl | K–Rb |
| --- | --- | --- | --- | --- | --- | --- | --- | --- |
| 0.25 | 0.29 | 0.18 | 0.89 | 0.87 | 0.41 | 0.86 | 0.78 | 0.77 |
| 0.30 | 0.49 | 0.30 | 0.88 | 0.84 | 0.40 | 0.73 | 0.51 | 0.49 |
| 0.35 | 0.65 | 0.38 | 0.82 | 0.70 | 0.33 | 0.39 | 0.12 | 0.12 |
| 0.40 | 0.75 | 0.32 | 0.62 | 0.34 | 0.17 | 0.06 | 0.01 | 0.01 |
| 0.45 | 0.80 | 0.19 | 0.23 | 0.08 | 0.04 | 0.01 | 0.01 | 0.00 |
| 0.50 | 0.83 | 0.09 | 0.05 | 0.03 | 0.02 | 0.01 | 0.02 | 0.00 |
| 0.55 | 0.84 | 0.08 | 0.04 | 0.08 | 0.04 | 0.06 | 0.12 | 0.01 |
| 0.60 | 0.83 | 0.22 | 0.18 | 0.35 | 0.17 | 0.23 | 0.32 | 0.08 |
| 0.65 | 0.80 | 0.53 | 0.55 | 0.67 | 0.33 | 0.36 | 0.40 | 0.40 |
| 0.70 | 0.74 | 0.76 | 0.78 | 0.81 | 0.40 | 0.41 | 0.42 | 0.72 |
| 0.75 | 0.64 | 0.84 | 0.85 | 0.86 | 0.41 | 0.42 | 0.43 | 0.86 |

| Pair | Mean ELF where the density is least |
| --- | --- |
| P–O | 0.79 |
| Tl–O | 0.06 |
| Rb–O | 0.03 |
| K–O | 0.02 |
| Tl–Tl | 0.02 |
| Rb–Tl | 0.01 |
| K–Tl | 0.01 |
| K–Rb | 0.00 |

Its maxima above 0.6 that lie over 0.45 Å from every nucleus mark bonding pairs, lone pairs, or the closed outer shell of an anion or a cation. One this close to a heavy atom can lie inside its core. In a void with almost no density the function is unreliable. Those over 0.5 Å beyond the nearest atom's covalent radius aren't listed. This is the highest beside each site.

| Nearest site | ELF | Fractional position | Distance (Å) | Next nearest | Its distance (Å) |
| --- | --- | --- | --- | --- | --- |
| Rb2 | 0.90 | 0.104 0.203 0.389 | 0.76 | O7 | 2.49 |
| Rb1 | 0.90 | 0.854 0.328 0.125 | 0.78 | O18 | 2.45 |
| Rb4 | 0.90 | 0.438 0.859 0.375 | 0.78 | O31 | 2.38 |
| Rb3 | 0.90 | 0.771 0.531 0.375 | 0.77 | O19 | 2.40 |
| O3 | 0.89 | 0.125 0.438 0.306 | 0.61 | P3 | 1.96 |
| O16 | 0.89 | 0.792 0.266 0.819 | 0.61 | P5 | 1.93 |
| O26 | 0.89 | 0.854 0.062 0.181 | 0.62 | P10 | 1.95 |
| O2 | 0.89 | 0.542 0.391 0.181 | 0.62 | P2 | 1.94 |
| O25 | 0.89 | 0.875 0.547 0.681 | 0.59 | P9 | 1.91 |
| O28 | 0.89 | 0.479 0.609 0.819 | 0.57 | P12 | 1.91 |
| O1 | 0.89 | 0.542 0.906 0.694 | 0.61 | P1 | 1.95 |
| O15 | 0.89 | 0.792 0.781 0.319 | 0.63 | P10 | 1.94 |
| O27 | 0.89 | 0.458 0.094 0.306 | 0.60 | P11 | 1.91 |
| O14 | 0.89 | 0.229 0.719 0.194 | 0.58 | P7 | 1.92 |
| O4 | 0.89 | 0.104 0.953 0.792 | 0.59 | P4 | 1.90 |
| O13 | 0.89 | 0.208 0.219 0.694 | 0.59 | P4 | 1.89 |
| K2 | 0.88 | 0.521 0.656 0.097 | 0.69 | O22 | 2.44 |
| K4 | 0.88 | 0.479 0.344 0.889 | 0.67 | O24 | 2.55 |
| K1 | 0.88 | 0.792 0.000 0.889 | 0.67 | O32 | 2.38 |
| K3 | 0.88 | 0.208 0.453 0.611 | 0.72 | O21 | 2.49 |
| O35 | 0.88 | 0.646 0.969 0.431 | 0.58 | P11 | 1.89 |
| O8 | 0.87 | 0.458 0.094 0.847 | 0.61 | P4 | 1.94 |
| O11 | 0.87 | 0.312 0.312 0.431 | 0.60 | P3 | 1.89 |
| O30 | 0.87 | 0.542 0.859 0.222 | 0.60 | P10 | 1.89 |
| O9 | 0.87 | 0.312 0.969 0.528 | 0.61 | P1 | 1.94 |
| O5 | 0.87 | 0.833 0.062 0.722 | 0.62 | P5 | 1.96 |
| O17 | 0.87 | 0.500 0.406 0.722 | 0.61 | P9 | 1.92 |
| O20 | 0.87 | 0.125 0.438 0.861 | 0.62 | P8 | 1.95 |
| O23 | 0.87 | 0.021 0.625 0.431 | 0.62 | P7 | 1.97 |
| O6 | 0.87 | 0.188 0.219 0.208 | 0.61 | P2 | 1.98 |
| O29 | 0.87 | 0.229 0.719 0.653 | 0.62 | P1 | 1.95 |
| O12 | 0.87 | 0.000 0.109 0.931 | 0.58 | P4 | 1.89 |
| O31 | 0.87 | 0.125 0.938 0.347 | 0.61 | P7 | 1.94 |
| O24 | 0.87 | 0.667 0.469 0.931 | 0.62 | P8 | 1.93 |
| O10 | 0.87 | 0.646 0.219 0.056 | 0.59 | P2 | 1.93 |
| O36 | 0.87 | 0.458 0.766 0.972 | 0.61 | P12 | 1.88 |
| O33 | 0.87 | 0.625 0.641 0.528 | 0.62 | P9 | 1.95 |
| O32 | 0.87 | 0.792 0.844 0.833 | 0.62 | P12 | 1.94 |
| O22 | 0.87 | 0.333 0.562 0.056 | 0.62 | P6 | 1.94 |
| O19 | 0.87 | 0.458 0.609 0.333 | 0.58 | P3 | 1.93 |
| O18 | 0.87 | 0.896 0.531 0.125 | 0.61 | P6 | 1.92 |
| O7 | 0.87 | 0.812 0.266 0.292 | 0.57 | P11 | 1.93 |
| O34 | 0.87 | 0.896 0.891 0.028 | 0.58 | P10 | 1.90 |
| O21 | 0.87 | 0.917 0.312 0.542 | 0.61 | P5 | 1.89 |

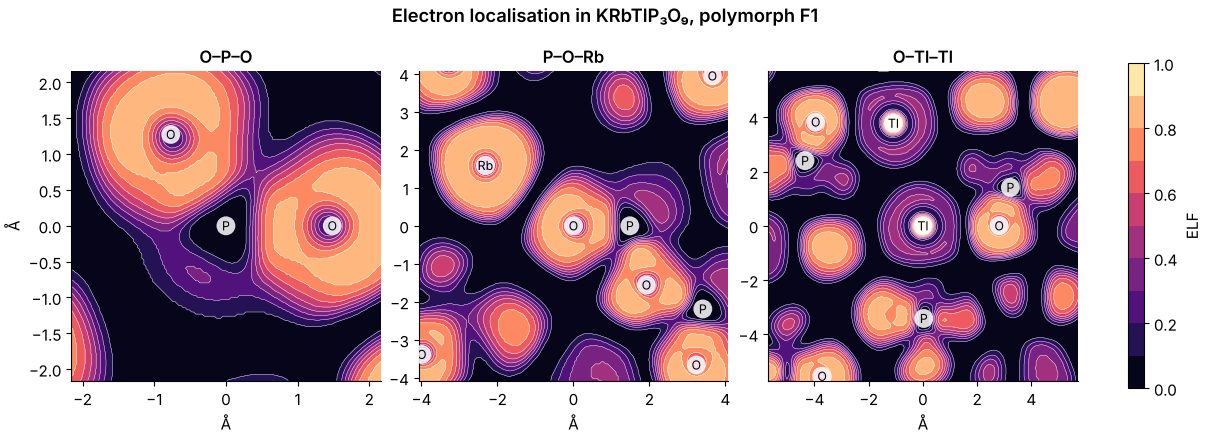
Ordering F1-2576 (P1). The electron localisation function of the valence electrons in planes through O–P–O, P–O–Rb and O–Tl–Tl. Atoms within 0.35 Å of a plane are labelled, and values inside their cores mean nothing. Any specks or ragged edges where the density is low are numerical noise.

VASP averages an electron's electrostatic energy in the smooth density over a small sphere round each nucleus. Between atoms of one element, a lower energy tends to bind the core electrons more tightly. It isn't a core level, which also feels exchange and correlation, and the true shape of the atom's own shells inside its sphere. So calculated core levels can split by more or less. These are VASP's values in eV, with the atoms in order of atomic number.

```
 average (electrostatic) potential at core
       1-122.8728       2-122.7233       3-122.7243       4-122.8523       5-120.8146
       6-120.6675       7-120.6216       8-120.7676       9-120.7909      10-120.6725
      11-120.6364      12-120.7016      13-122.8154      14-122.7502      15-122.7715
      16-122.8139      17-120.7360      18-120.6236      19-120.5787      20-120.7830
      21-120.7052      22-120.7051      23-120.7320      24-120.7088      25-122.8326
      26-122.7528      27-122.7559      28-122.8415      29-120.8937      30-120.6230
      31-120.7102      32-120.8441      33-120.7845      34-120.7072      35-120.7104
      36-120.7725      37-136.9861      38-136.8405      39-136.7933      40-136.9163
      41-136.9191      42-136.8369      43-136.8892      44-136.9128      45-136.9218
      46-136.8441      47-136.8373      48-136.9488      49 -82.2026      50 -82.0652
      51 -82.3776      52 -82.2320      53 -56.7006      54 -56.8068      55 -56.8662
      56 -56.6767      57 -54.9789      58 -54.8209      59 -54.9856      60 -54.9341
```

| Site | Energy at the core (eV) | Below the element's mean (eV) | Madelung potential of the Bader charges (V) | Of the nominal charges (V) |
| --- | --- | --- | --- | --- |
| Rb1 | -56.701 | -0.06 | -9.42 | -11.42 |
| K1 | -82.203 | -0.02 | -9.80 | -11.90 |
| Rb2 | -56.807 | +0.04 | -9.30 | -11.25 |
| K2 | -82.065 | -0.15 | -10.00 | -12.16 |
| K3 | -82.378 | +0.16 | -9.73 | -11.85 |
| K4 | -82.232 | +0.01 | -9.79 | -11.92 |
| Rb3 | -56.866 | +0.10 | -9.28 | -11.24 |
| Rb4 | -56.677 | -0.09 | -9.43 | -11.46 |
| Tl1 | -54.979 | +0.05 | -9.00 | -11.21 |
| Tl2 | -54.821 | -0.11 | -9.18 | -11.39 |
| Tl3 | -54.986 | +0.06 | -8.98 | -11.21 |
| Tl4 | -54.934 | 0.00 | -8.97 | -11.12 |
| P1 | -136.986 | +0.10 | -42.47 | -56.21 |
| P2 | -136.840 | -0.05 | -42.53 | -56.19 |
| P3 | -136.793 | -0.09 | -42.54 | -56.25 |
| P4 | -136.916 | +0.03 | -42.50 | -56.24 |
| P5 | -136.919 | +0.03 | -42.42 | -56.16 |
| P6 | -136.837 | -0.05 | -42.45 | -56.10 |
| P7 | -136.889 | 0.00 | -42.43 | -56.13 |
| P8 | -136.913 | +0.03 | -42.34 | -56.03 |
| P9 | -136.922 | +0.03 | -42.45 | -56.19 |
| P10 | -136.844 | -0.04 | -42.53 | -56.30 |
| P11 | -136.837 | -0.05 | -42.52 | -56.18 |
| P12 | -136.949 | +0.06 | -42.52 | -56.31 |
| O1 | -122.873 | +1.46 | +27.63 | +37.02 |
| O2 | -122.723 | +1.31 | +27.52 | +36.91 |
| O3 | -122.724 | +1.31 | +27.58 | +36.97 |
| O4 | -122.852 | +1.44 | +27.60 | +37.00 |
| O5 | -120.815 | -0.60 | +21.27 | +28.64 |
| O6 | -120.668 | -0.74 | +21.47 | +28.81 |
| O7 | -120.622 | -0.79 | +21.65 | +28.95 |
| O8 | -120.768 | -0.64 | +21.35 | +28.65 |
| O9 | -120.791 | -0.62 | +21.50 | +28.86 |
| O10 | -120.672 | -0.74 | +21.54 | +28.77 |
| O11 | -120.636 | -0.77 | +21.41 | +28.69 |
| O12 | -120.702 | -0.71 | +21.44 | +28.77 |
| O13 | -122.815 | +1.40 | +27.62 | +37.00 |
| O14 | -122.750 | +1.34 | +27.52 | +36.95 |
| O15 | -122.772 | +1.36 | +27.52 | +36.93 |
| O16 | -122.814 | +1.40 | +27.55 | +36.88 |
| O17 | -120.736 | -0.68 | +21.46 | +28.71 |
| O18 | -120.624 | -0.79 | +21.60 | +28.89 |
| O19 | -120.579 | -0.83 | +21.49 | +28.74 |
| O20 | -120.783 | -0.63 | +21.52 | +28.81 |
| O21 | -120.705 | -0.71 | +21.63 | +28.92 |
| O22 | -120.705 | -0.71 | +21.46 | +28.80 |
| O23 | -120.732 | -0.68 | +21.52 | +28.83 |
| O24 | -120.709 | -0.70 | +21.59 | +28.88 |
| O25 | -122.833 | +1.42 | +27.68 | +37.07 |
| O26 | -122.753 | +1.34 | +27.57 | +36.98 |
| O27 | -122.756 | +1.34 | +27.61 | +37.04 |
| O28 | -122.841 | +1.43 | +27.72 | +37.12 |
| O29 | -120.894 | -0.52 | +21.32 | +28.69 |
| O30 | -120.623 | -0.79 | +21.22 | +28.51 |
| O31 | -120.710 | -0.70 | +21.39 | +28.76 |
| O32 | -120.844 | -0.57 | +21.17 | +28.54 |
| O33 | -120.784 | -0.63 | +21.54 | +28.85 |
| O34 | -120.707 | -0.70 | +21.22 | +28.64 |
| O35 | -120.710 | -0.70 | +21.39 | +28.80 |
| O36 | -120.772 | -0.64 | +21.32 | +28.70 |

The Madelung potentials are Ewald sums over point charges at the other nuclei. A higher one binds electrons more tightly, but it leaves out the atom's own charge and the shapes of its neighbours, so it need not follow small shifts. Their energy, E = ½ Σ qV, is -27.33 eV per atom with the Bader charges and -48.15 with the nominal ones.

### Means over the orderings

The weights are scaled to add to one: 0.439, 0.399 and 0.162. The spread is the weighted standard deviation.

| Element | Bader charge (e) | Spread between orderings (e) | Volume (Å³) |
| --- | --- | --- | --- |
| Rb | +0.893 | 0.000 | 25.33 |
| K | +0.893 | 0.001 | 20.22 |
| Tl | +0.844 | 0.000 | 28.87 |
| P | +3.703 | 0.001 | 3.17 |
| O | -1.527 | 0.000 | 16.50 |

| Pair | Distance (Å) | Least density (e/Å³) | Orderings that have it |
| --- | --- | --- | --- |
| P–O | 1.552 | 1.462 | F1-1250 (P1), F1-287 (P1) and F1-2576 (P1) |
| Tl–O | 2.848 | 0.137 | F1-1250 (P1), F1-287 (P1) and F1-2576 (P1) |
| Rb–O | 2.936 | 0.094 | F1-1250 (P1), F1-287 (P1) and F1-2576 (P1) |
| K–O | 2.839 | 0.087 | F1-1250 (P1), F1-287 (P1) and F1-2576 (P1) |
| Rb–Tl | 3.987 | 0.023 | F1-1250 (P1), F1-287 (P1) and F1-2576 (P1) |
| K–Tl | 3.996 | 0.017 | F1-1250 (P1), F1-287 (P1) and F1-2576 (P1) |
| K–Rb | 3.980 | 0.013 | F1-1250 (P1), F1-287 (P1) and F1-2576 (P1) |
| Rb–Rb | 4.120 | 0.011 | F1-1250 (P1) |
| K–K | 4.062 | 0.008 | F1-1250 (P1) and F1-287 (P1) |
| Tl–Tl | 3.910 | 0.036 | F1-287 (P1) and F1-2576 (P1) |

## Elastic constants of KRbTlP3O9, polymorph F1

The elastic tensor says how hard the crystal is to deform in each way, and so whether it is mechanically stable, how stiff a polycrystal or a film of it would be, and how fast sound travels in it. It is found here by straining the cell a little, relaxing the atoms and reading the stress.

This polymorph has several orderings, and the values are for one of them: F1-1250, 60 atoms in P1, standing for 39% of the weight at 300 K.

### The set-up

The calculations are in VASP, with the projector augmented-wave method, plane waves up to 600 eV and r²SCAN+rVV10. The cell has 60 atoms, and its k-mesh is 3×2×2, centred on Γ. There is no spin polarisation or spin–orbit coupling. Every distorted cell keeps that mesh and the same Fourier grids, of which the finer is 120×150×180, so that the errors of the grids cancel between cells. VASP calculates one fixed geometry at a time, which is called a point, and a quasi-Newton optimiser outside it moves the atoms between points, with a first guess at the curvatures that it corrects as it goes. The first point of a run starts from rough orbitals in PBE.

These settings move the minimum a little, so the cell was relaxed again, from where an earlier relaxation had ended, and then the atoms alone. The points' volumes were 930.00, 911.52, 929.47, 929.47, 929.47, 929.47, 929.47, 929.47, 929.47, 929.47, 929.47, 929.47, 929.47 and 929.47 Å³. The second is a deliberate change, which tests the stress against the energy. A soft crystal's stress depends strongly on where its atoms sit, so the limit on forces is 3 meV/Å, or 6 after eight points. VASP's input for the last of these points was:

```
ENCUT = 600
PREC = Normal
LASPH = True
GGA_COMPAT = False
LMAXMIX = 6
LREAL = False
ISIF = 2
ALGO = Normal
EDIFF = 3e-06
NELM = 100
NELMIN = 14
NBANDS = 258
ISMEAR = 0
SIGMA = 0.03
NGXF = 120
NGYF = 150
NGZF = 180
NGX = 48
NGY = 72
NGZ = 80
AMIX = 0.4
AMIX_MAG = 0.6
BMIX_MAG = 0.3
AMIN = 0.1
METAGGA = R2SCAN
LUSE_VDW = True
IVDW_NL = 2
BPARAM = 11.95
CPARAM = 0.0093
```

At the first point the electrons settled in these cycles, whose columns are the step, the energy in eV, its change, the change of the band energy, the number of evaluations, and the residuals of the orbitals and of the density:

```
DAV:   1    -0.760106554602E+03   -0.76011E+03   -0.13338E+01  6568   0.221E+01    0.321E+01
DAV:   2    -0.760109013880E+03   -0.24593E-02   -0.20113E+00  7256   0.656E+00    0.232E+01
DAV:   3    -0.760108439511E+03    0.57437E-03   -0.12002E+00  7856   0.777E+00    0.186E+01
DAV:   4    -0.760034205443E+03    0.74234E-01   -0.41843E-01  7048   0.444E+00    0.172E+00
DAV:   5    -0.760039021759E+03   -0.48163E-02   -0.13257E-01  8080   0.114E+00    0.347E+00
DAV:   6    -0.760038485930E+03    0.53583E-03   -0.16117E-02  8144   0.761E-01    0.928E-01
DAV:   7    -0.760038378128E+03    0.10780E-03   -0.93487E-03  8136   0.468E-01    0.138E+00
DAV:   8    -0.760036170613E+03    0.22075E-02   -0.34815E-03  8024   0.373E-01    0.162E+00
DAV:   9    -0.760035697269E+03    0.47334E-03   -0.29387E-03  8128   0.255E-01    0.783E-01
DAV:  10    -0.760035670176E+03    0.27093E-04   -0.53668E-04  8016   0.896E-02    0.974E-02
DAV:  11    -0.760035626814E+03    0.43362E-04   -0.16565E-04  8008   0.654E-02    0.111E-01
DAV:  12    -0.760035564627E+03    0.62186E-04   -0.99987E-05  7320   0.835E-02    0.443E-01
DAV:  13    -0.760035538523E+03    0.26105E-04   -0.16546E-04  7696   0.574E-02    0.267E-01
DAV:  14    -0.760035539660E+03   -0.11372E-05   -0.28392E-05  5728   0.310E-02
```

For each point the next listing has VASP's last cycle, its energy in eV and its stress, and then the largest force. The stress is in kbar, in the order xx, yy, zz, xy, yz, zx, and is positive in compression. Below, stresses are multiplied by −0.1, to be in GPa and positive in tension, and are put in the order xx, yy, zz, yz, xz, xy.

```
point 1
DAV:  14    -0.760035539660E+03   -0.11372E-05   -0.28392E-05  5728   0.310E-02
   1 F= -.76003554E+03 E0= -.76003554E+03  d E =-.638796E-11
  in kB      -1.80757    -1.88398    -1.84204     0.03355    -0.02551    -0.03011
  largest force 10.8 meV/Å
point 2
DAV:  33    -0.759995448659E+03    0.28671E-05   -0.40884E-05  3272   0.302E-02
   1 F= -.75999545E+03 E0= -.75999545E+03  d E =-.844898-117
  in kB       5.49533     5.48694     5.60390    -0.03368     0.08044     0.21640
  largest force 22.9 meV/Å
point 3
DAV:  14    -0.760035460242E+03    0.22271E-05   -0.10794E-05  3680   0.252E-02
   1 F= -.76003546E+03 E0= -.76003546E+03  d E =-.373475E-84
  in kB      -1.58514    -1.58300    -1.58275    -0.01819     0.00857    -0.00360
  largest force 3.8 meV/Å
point 4
DAV:   5    -0.760035458992E+03   -0.45111E-09   -0.83508E-07  2728   0.628E-03
   1 F= -.76003546E+03 E0= -.76003546E+03  d E =-.194433E-79
  in kB      -1.61173    -1.61096    -1.59798    -0.01984     0.00961     0.00457
  largest force 4.9 meV/Å
point 5
DAV:   7    -0.760035447715E+03   -0.28868E-05   -0.25417E-05  5064   0.290E-02
   1 F= -.76003545E+03 E0= -.76003545E+03  d E =-.119227E-75
  in kB      -1.62173    -1.64873    -1.60067    -0.02456     0.01048     0.00271
  largest force 5.9 meV/Å
point 6
DAV:   6    -0.760035430361E+03   -0.19104E-06   -0.32538E-06  3200   0.154E-02
   1 F= -.76003543E+03 E0= -.76003543E+03  d E =-.478355E-73
  in kB      -1.61162    -1.64528    -1.56259    -0.03445     0.00281    -0.00655
  largest force 7.6 meV/Å
point 7
DAV:   8    -0.760035440878E+03    0.33691E-06   -0.27002E-05  5648   0.188E-02
   1 F= -.76003544E+03 E0= -.76003544E+03  d E =-.221487E-70
  in kB      -1.64592    -1.65502    -1.55848    -0.03152     0.00355    -0.03217
  largest force 5.3 meV/Å
point 8
DAV:  14    -0.760035485492E+03    0.50124E-07   -0.11479E-06  2408   0.760E-03
   1 F= -.76003549E+03 E0= -.76003549E+03  d E =-.132233E-68
  in kB      -1.63265    -1.64360    -1.59272    -0.02634     0.00855    -0.00423
  largest force 4.5 meV/Å
point 9
DAV:  18    -0.759984687145E+03    0.99104E-06   -0.69151E-06  3568   0.134E-02
   1 F= -.75998469E+03 E0= -.75998469E+03  d E =-.196339E-81
  in kB      -1.48575    -1.48039    -2.32562    -0.07592     0.33696     0.70085
  largest force 171.8 meV/Å
point 10
DAV:  17    -0.760035424252E+03    0.52673E-06   -0.21698E-05  4760   0.180E-02
   1 F= -.76003542E+03 E0= -.76003542E+03  d E =-.441820E-67
  in kB      -1.59106    -1.57472    -1.56169    -0.01958     0.00851     0.01402
  largest force 6.4 meV/Å
point 11
DAV:  14    -0.760035469454E+03   -0.26193E-08   -0.23801E-07  2560   0.314E-03
   1 F= -.76003547E+03 E0= -.76003547E+03  d E =-.455537E-66
  in kB      -1.62805    -1.63403    -1.59785    -0.02049     0.00709     0.00633
  largest force 3.6 meV/Å
point 12
DAV:  14    -0.760035405890E+03   -0.28391E-07   -0.26165E-07  2576   0.323E-03
   1 F= -.76003541E+03 E0= -.76003541E+03  d E =-.260965E-64
  in kB      -1.68502    -1.69481    -1.62135    -0.04184     0.02246    -0.01444
  largest force 10.2 meV/Å
point 13
DAV:  14    -0.760035497899E+03   -0.63228E-08   -0.20654E-07  2464   0.280E-03
   1 F= -.76003550E+03 E0= -.76003550E+03  d E =-.365403E-65
  in kB      -1.63864    -1.64744    -1.59048    -0.02520     0.00910    -0.00449
  largest force 1.2 meV/Å
point 14
DAV:  14    -0.760035497945E+03   -0.11860E-08   -0.23120E-08  2176   0.869E-04
   1 F= -.76003550E+03 E0= -.76003550E+03  d E =-.505743E-65
  in kB      -1.63637    -1.64470    -1.58872    -0.02529     0.00933    -0.00436
  largest force 1.0 meV/Å
```

The last point's cell, and its atoms' positions in Å and forces in eV/Å, follow. The atoms are in the order 36 O, 12 P, 4 K, 4 Rb and 4 Tl.

```
  volume of cell :      929.47
      direct lattice vectors                 reciprocal lattice vectors
     7.571851984 -0.000632159  0.000250079     0.132067929 -0.006787755 -0.012400861
     0.533446835 10.380005226 -0.000460838     0.000008277  0.096338325 -0.007082440
     1.155102765  0.869298109 11.825908629    -0.000002792  0.000003898  0.084560085

 POSITION                                       TOTAL-FORCE (eV/Angst)
 -----------------------------------------------------------------------------------
      4.89630      9.65774      8.39328        -0.000117     -0.000092      0.000065
      4.14536      3.98409      2.62623        -0.000048     -0.000019      0.000239
      1.95835      5.03714      3.34367        -0.000043      0.000063     -0.000030
      2.79062     10.73304      9.28340        -0.000057     -0.000002      0.000234
      7.45039      1.60877      7.90860        -0.000135     -0.000069     -0.000005
      2.33862      2.25609      2.15232         0.000296      0.000143     -0.000806
      6.69184      2.58568      3.79094         0.000076     -0.000184      0.000371
      4.10842      2.03863      9.72637        -0.000004     -0.000028     -0.000087
      3.36195     10.77739      6.79769         0.000143     -0.000218      0.000423
      4.63556      2.21116      0.96132         0.000644      0.000073     -0.000219
      3.40228      4.01287      5.07063        -0.000336     -0.000166      0.000009
      1.84003      2.16049     10.94400        -0.000040     -0.000003     -0.000162
      2.09998      2.73034      8.46957        -0.000191      0.000136      0.000111
      1.74893      7.44173      2.61673         0.000016      0.000007     -0.000058
      7.16094      8.45648      3.40141         0.000029      0.000007     -0.000152
      7.47702      3.73802      9.16646        -0.000035     -0.000056      0.000126
      4.94161      5.16323      8.01778         0.000197      0.000162      0.000013
      7.53957      5.68822      2.04927         0.000141     -0.000037     -0.000411
      4.20891      6.13016      3.83185        -0.000184     -0.000298      0.000412
      1.74127      5.45589      9.62373        -0.000034     -0.000047      0.000104
      8.24845      3.76847      6.73311        -0.000158      0.000074      0.000247
      2.27601      5.72707      0.90625         0.000189      0.000250     -0.000150
      1.10114      7.43343      5.09000         0.000033     -0.000170      0.000329
      7.08360      5.44050     10.92391         0.000246     -0.000046     -0.000329
      7.25378      6.14786      8.47048         0.000104      0.000091      0.000182
      6.46203      0.46150      2.56757        -0.000070      0.000111     -0.000082
      4.36546      1.59851      3.42003         0.000010      0.000090     -0.000134
      5.13320      7.28802      9.25300        -0.000026      0.000038     -0.000072
      2.60040      8.62109      7.99772        -0.000264     -0.000124      0.000289
      5.12437      9.16013      2.18866         0.000162      0.000277     -0.000055
      1.82372      9.58282      3.86554        -0.000452     -0.000097     -0.000205
      6.97499      9.01051      9.56836         0.000099      0.000262     -0.000142
      5.82531      7.26215      6.79656         0.000133     -0.000034      0.000086
      7.36176      9.03121      0.91850         0.000024      0.000093     -0.000381
      5.86756      0.48374      5.04825        -0.000648     -0.000222      0.000486
      4.75640      9.11261     10.88347         0.000170      0.000302     -0.000260
      3.34933      9.90847      8.00506        -0.000058      0.000030      0.000131
      3.81005      2.47147      2.17019        -0.000016     -0.000027     -0.000263
      3.48158      4.83428      3.83500        -0.000116     -0.000272      0.000121
      2.62656      1.86322      9.71946         0.000104      0.000029      0.000167
      8.15603      2.91732      7.94386        -0.000012     -0.000059      0.000287
      1.43010      5.93994      2.11057         0.000129     -0.000111     -0.000161
      1.12800      8.26671      3.86171         0.000099      0.000268     -0.000159
      7.84059      5.23030      9.66218         0.000163     -0.000065     -0.000057
      5.72984      6.42760      8.01938        -0.000073     -0.000157      0.000179
      6.60294      9.33134      2.15916        -0.000154      0.000164     -0.000197
      5.90840      1.32354      3.82039         0.000061     -0.000012     -0.000113
      5.50353      8.81372      9.63503         0.000035      0.000098      0.000131
      7.38623      3.04119      1.11164        -0.000184     -0.000196     -0.000458
      1.60609      1.82076      4.82063        -0.000083      0.000025      0.000270
      2.45755      5.96445      6.97934         0.000006     -0.000006      0.000465
      7.68004      9.40248      6.94409        -0.000059      0.000108      0.000256
      6.65038      1.24374     10.76219         0.000581      0.000444     -0.000223
      5.03615      6.49724      1.00644         0.000407      0.000321     -0.000180
      6.76705      5.24452      4.84017        -0.000249     -0.000109     -0.000393
      2.60509      9.95028      1.08044        -0.000552     -0.000539      0.000594
      4.84339      2.46232      6.98614         0.000058     -0.000123     -0.000279
      4.30156      4.65092     10.76292         0.000081      0.000063     -0.000085
      1.95606      8.06800     10.69293        -0.000145     -0.000233     -0.000004
      4.38017      8.75103      4.85458         0.000104      0.000096     -0.000013
 -----------------------------------------------------------------------------------
    total drift:                               -0.001433     -0.000303      0.004055
```

This is the unstrained structure of polymorph F1. Reduced by its symmetry, with the conventional cell in Å and degrees and one atom of each site, it is:

```
P1; a 7.572, b 10.394, c 11.914, α 85.5, β 84.4, γ 87.1
K 0.941 0.285 0.094
Rb 0.736 0.044 0.910
K 0.140 0.141 0.408
Rb 0.609 0.619 0.085
K 0.198 0.525 0.590
Rb 0.798 0.471 0.409
Rb 0.263 0.951 0.091
K 0.864 0.857 0.587
Tl 0.536 0.188 0.591
Tl 0.403 0.372 0.910
Tl 0.071 0.702 0.904
Tl 0.459 0.809 0.411
P 0.276 0.898 0.677
P 0.459 0.223 0.184
P 0.379 0.439 0.324
P 0.214 0.111 0.822
P 0.959 0.225 0.672
P 0.122 0.557 0.178
P 0.045 0.769 0.327
P 0.880 0.436 0.817
P 0.614 0.562 0.678
P 0.782 0.884 0.183
P 0.724 0.100 0.323
P 0.548 0.781 0.815
O 0.477 0.871 0.710
O 0.488 0.365 0.222
O 0.183 0.462 0.283
O 0.181 0.968 0.785
O 0.875 0.099 0.669
O 0.267 0.202 0.182
O 0.819 0.222 0.321
O 0.408 0.128 0.822
O 0.287 0.990 0.575
O 0.585 0.206 0.081
O 0.359 0.351 0.429
O 0.093 0.131 0.925
O 0.154 0.203 0.716
O 0.148 0.698 0.221
O 0.846 0.791 0.288
O 0.848 0.295 0.775
O 0.518 0.441 0.678
O 0.932 0.534 0.173
O 0.467 0.563 0.324
O 0.074 0.457 0.814
O 0.980 0.315 0.569
O 0.250 0.545 0.077
O 0.032 0.680 0.430
O 0.763 0.447 0.924
O 0.811 0.532 0.716
O 0.818 0.026 0.217
O 0.523 0.130 0.289
O 0.514 0.637 0.782
O 0.186 0.774 0.676
O 0.587 0.867 0.185
O 0.128 0.896 0.327
O 0.741 0.800 0.809
O 0.636 0.652 0.575
O 0.900 0.864 0.078
O 0.709 0.011 0.427
O 0.431 0.801 0.920
K has 7 O at 2.71–3.16 Å; Rb has 7 O at 2.82–3.15 Å; Tl has 7 O at 2.80–3.15 Å; P has 4 O at 1.48–1.62 Å.
```

Tensors and directions refer to the frame that has x along a and y in the plane of a and b. In it the conventional cell's vectors, in Å, are:

```
a = 7.5719 -0.0006 0.0003
b = 0.5334 10.3800 -0.0005
c = 1.1551 0.8693 11.8259
```

### The strained cells

Hooke's law in Voigt's notation is σ = C ε, where the indices 1 to 6 stand for xx, yy, zz, yz, xz and xy, and a shear is the engineering strain, twice the tensor's entry. The symmetry of this cell leaves 21 independent constants. Each strain gives six stresses, and 6 strains fix them all. Each is taken with both signs, and half the difference of the two stresses is used, which cancels the stress at rest and the term of second order. In each run the first point has the atoms carried along by the strain, and the later ones relax them at a fixed cell. The last geometry is calculated again, from its own orbitals, since the stress settles later than the energy. The forces' change between such repeats is their noise, and can take them a little over the limit.

Strain 1 is ε₁ = 1%.

```
point 1
DAV:  14    -0.759959694901E+03    0.81305E-06   -0.12297E-05  4064   0.144E-02
   1 F= -.75995969E+03 E0= -.75995969E+03  d E =-.911578-110
  in kB     -27.50245    -6.05091    -7.13732    -0.87359     0.44188    -0.94080
  largest force 781.5 meV/Å
point 2
DAV:  12    -0.760021365333E+03    0.19677E-05   -0.73009E-06  3416   0.215E-02
   1 F= -.76002137E+03 E0= -.76002137E+03  d E =-.326120E-84
  in kB      -5.24559    -3.71065    -4.13777     0.64528     0.73354    -0.91346
  largest force 45.5 meV/Å
point 3
DAV:   8    -0.760021589154E+03   -0.29810E-05   -0.16275E-05  4656   0.170E-02
   1 F= -.76002159E+03 E0= -.76002159E+03  d E =-.652283E-76
  in kB      -6.13275    -3.80354    -4.27055     0.60642     0.77107    -0.83122
  largest force 6.1 meV/Å
point 4
DAV:   9    -0.760021690150E+03    0.12116E-05   -0.23993E-06  3136   0.162E-02
   1 F= -.76002169E+03 E0= -.76002169E+03  d E =-.216812E-69
  in kB      -6.81467    -3.90487    -4.29683     0.57323     0.76525    -0.86654
  largest force 21.5 meV/Å
point 5
DAV:  14    -0.760021337620E+03   -0.32334E-07   -0.41107E-07  2704   0.411E-03
   1 F= -.76002134E+03 E0= -.76002134E+03  d E =-.348443E-67
  in kB      -6.87397    -3.98549    -4.09063     0.52299     0.69333    -0.97824
  largest force 15.3 meV/Å
point 6
DAV:  14    -0.760021741713E+03   -0.20496E-07   -0.27189E-07  2600   0.329E-03
   1 F= -.76002174E+03 E0= -.76002174E+03  d E =-.262174E-65
  in kB      -6.39974    -3.90727    -4.16430     0.57093     0.71924    -0.92311
  largest force 3.8 meV/Å
point 7
DAV:  14    -0.760021752485E+03   -0.11212E-07   -0.12456E-07  2368   0.203E-03
   1 F= -.76002175E+03 E0= -.76002175E+03  d E =-.381354E-64
  in kB      -6.37356    -3.89209    -4.18004     0.57395     0.72122    -0.91787
  largest force 4.9 meV/Å
point 8
DAV:  14    -0.760021761209E+03   -0.13155E-07   -0.16247E-07  2344   0.218E-03
   1 F= -.76002176E+03 E0= -.76002176E+03  d E =-.234395E-63
  in kB      -6.46988    -3.89145    -4.21338     0.57504     0.73352    -0.90656
  largest force 2.0 meV/Å
point 9
DAV:  14    -0.760021761368E+03    0.50204E-09   -0.30857E-08  2248   0.839E-04
   1 F= -.76002176E+03 E0= -.76002176E+03  d E =-.400559E-63
  in kB      -6.47360    -3.89479    -4.21688     0.57529     0.73362    -0.90677
  largest force 1.5 meV/Å
```

The last point's cell, positions and forces are:

```
  volume of cell :      938.77
      direct lattice vectors                 reciprocal lattice vectors
     7.647570500 -0.000632200  0.000250100     0.130760326 -0.006787755 -0.012400861
     0.538781300 10.380005200 -0.000460800     0.000008196  0.096338326 -0.007082440
     1.166653800  0.869298100 11.825908600    -0.000002765  0.000003897  0.084560085

 POSITION                                       TOTAL-FORCE (eV/Angst)
 -----------------------------------------------------------------------------------
      4.93151      9.65968      8.39740        -0.000395     -0.000062      0.000207
      4.18297      3.98253      2.63184        -0.000189      0.000090     -0.000063
      1.99220      5.03583      3.34301         0.000085      0.000002     -0.000214
      2.82209     10.73613      9.28084         0.000021     -0.000232      0.000204
      7.53703      1.61136      7.90175         0.000276     -0.000145      0.000011
      2.38675      2.24421      2.15584         0.001066      0.000195     -0.000148
      6.74864      2.58328      3.79764        -0.000156     -0.000157     -0.000290
      4.12279      2.05193      9.73106        -0.000959     -0.000150      0.000321
      3.40482     10.78214      6.79740         0.001040      0.000283      0.000073
      4.68197      2.21930      0.95952         0.000146     -0.000070      0.000126
      3.42690      4.00184      5.07262        -0.000011     -0.000121     -0.000086
      1.85060      2.15570     10.94536        -0.000051      0.000111      0.000058
      2.10913      2.73544      8.47233        -0.000239      0.000182      0.000253
      1.76486      7.44160      2.62228        -0.000072     -0.000239      0.000123
      7.24593      8.45480      3.39815         0.000299     -0.000109     -0.000210
      7.55450      3.73965      9.16047         0.000175      0.000060     -0.000062
      4.99728      5.16590      8.00696        -0.000000      0.000279     -0.000095
      7.64640      5.67712      2.04274         0.001262      0.000271     -0.000060
      4.24422      6.12320      3.84613        -0.000066     -0.000001     -0.000191
      1.72682      5.47184      9.62555        -0.001114     -0.000091      0.000250
      8.33738      3.77358      6.73110         0.000021      0.000188     -0.000040
      2.31230      5.73798      0.90833        -0.000133      0.000069      0.000298
      1.10471      7.43132      5.09207         0.000088      0.000061     -0.000071
      7.14001      5.43495     10.91887         0.000079     -0.000115     -0.000192
      7.30949      6.14965      8.46742        -0.000234      0.000144      0.000113
      6.52459      0.46197      2.57052        -0.000096      0.000012     -0.000175
      4.42235      1.59547      3.41723         0.000350     -0.000141     -0.000309
      5.18429      7.28744      9.24626         0.000004      0.000156      0.000037
      2.63400      8.62590      7.99397        -0.000089      0.000089      0.000046
      5.20497      9.14905      2.18290         0.001231      0.000155     -0.000333
      1.83290      9.58194      3.87084        -0.000227     -0.000189     -0.000403
      7.01590      9.01950      9.56998        -0.001457     -0.000333      0.000261
      5.88506      7.26814      6.79207         0.000006      0.000151     -0.000008
      7.44713      9.03950      0.91694         0.000065     -0.000037      0.000137
      5.91833      0.47883      5.04908        -0.000410     -0.000223      0.000032
      4.79560      9.10141     10.88523        -0.000002     -0.000040     -0.000150
      3.38566      9.91217      8.00444        -0.000470     -0.000285     -0.000141
      3.85740      2.46841      2.17189        -0.001018     -0.000462      0.000111
      3.51379      4.82853      3.84074         0.000129     -0.000028      0.000198
      2.64091      1.86830      9.72066         0.000817      0.000418     -0.000038
      8.24130      2.92079      7.94077         0.000167     -0.000031     -0.000165
      1.46022      5.93837      2.11094        -0.000781     -0.000391      0.000114
      1.13672      8.26584      3.86449         0.000177     -0.000001      0.000165
      7.90294      5.23527      9.65856         0.000382      0.000403      0.000029
      5.78605      6.43053      8.01300        -0.000297      0.000090     -0.000378
      6.68334      9.32937      2.15721        -0.000597     -0.000365     -0.000192
      5.96452      1.32086      3.82252         0.000426     -0.000000      0.000073
      5.54526      8.81410      9.63532         0.000990      0.000245     -0.000107
      7.46278      3.02998      1.11238        -0.000001      0.000115      0.000208
      1.61475      1.82269      4.81918        -0.000225     -0.000221     -0.000167
      2.48460      5.96026      6.98323         0.000103      0.000164     -0.000057
      7.76023      9.39873      6.95157         0.000499      0.000061     -0.000006
      6.71002      1.25238     10.75554         0.001010      0.000232      0.000086
      5.09804      6.48480      1.01457        -0.001071     -0.000744      0.000256
      6.83421      5.24933      4.83419        -0.000127      0.000573      0.000416
      2.64255      9.93908      1.08473        -0.000583     -0.000024     -0.000056
      4.88975      2.45720      6.99038        -0.000057     -0.000063     -0.000077
      4.34710      4.65788     10.75991         0.000040      0.000195      0.000110
      1.97979      8.07081     10.69445         0.000075      0.000056      0.000163
      4.42483      8.75582      4.84782         0.000101      0.000021      0.000006
 -----------------------------------------------------------------------------------
    total drift:                                0.000551     -0.002601      0.003531
```

Strain 1 reversed is ε₁ = −1%.

```
point 1
DAV:  16    -0.759954327308E+03    0.10978E-06   -0.67391E-06  3568   0.134E-02
   1 F= -.75995433E+03 E0= -.75995433E+03  d E =-.148168E-17
  in kB      26.45176     3.08695     4.37601     0.92844    -0.48211     1.11513
  largest force 855.6 meV/Å
point 2
DAV:  13    -0.760018333171E+03   -0.32938E-06   -0.85901E-06  3680   0.132E-02
   1 F= -.76001833E+03 E0= -.76001833E+03  d E =-.699755E-98
  in kB       3.33423     0.49811     1.17170    -0.55538    -0.91502     1.29766
  largest force 28.9 meV/Å
point 3
DAV:  11    -0.760017434804E+03    0.56093E-06   -0.71115E-06  3616   0.255E-02
   1 F= -.76001743E+03 E0= -.76001743E+03  d E =-.228909E-81
  in kB       3.57142     0.72276     0.91004    -0.71886    -0.70758     1.01027
  largest force 34.1 meV/Å
point 4
DAV:  11    -0.760019307351E+03    0.14239E-05   -0.42332E-06  3232   0.183E-02
   1 F= -.76001931E+03 E0= -.76001931E+03  d E =-.108579E-74
  in kB       3.77475     0.68007     1.32767    -0.76218    -0.87919     1.05009
  largest force 8.0 meV/Å
point 5
DAV:  14    -0.760019330457E+03   -0.64966E-06   -0.11646E-06  2392   0.115E-02
   1 F= -.76001933E+03 E0= -.76001933E+03  d E =-.130263E-70
  in kB       3.66523     0.65744     1.26673    -0.69621    -0.88124     1.06083
  largest force 6.4 meV/Å
point 6
DAV:  14    -0.760019339684E+03    0.23250E-06   -0.20458E-06  2392   0.126E-02
   1 F= -.76001934E+03 E0= -.76001934E+03  d E =-.666888E-69
  in kB       3.70410     0.70286     1.32078    -0.70912    -0.87328     1.05462
  largest force 3.6 meV/Å
point 7
DAV:  14    -0.760019036614E+03   -0.16509E-07   -0.31223E-07  2576   0.325E-03
   1 F= -.76001904E+03 E0= -.76001904E+03  d E =-.121320E-68
  in kB       3.68200     0.65288     1.27000    -0.70804    -0.81441     1.03638
  largest force 8.9 meV/Å
point 8
DAV:  14    -0.760019307650E+03   -0.16415E-07   -0.29008E-07  2520   0.344E-03
   1 F= -.76001931E+03 E0= -.76001931E+03  d E =-.269017E-67
  in kB       3.72237     0.69415     1.30666    -0.72476    -0.85591     1.04690
  largest force 3.4 meV/Å
point 9
DAV:  14    -0.760019330079E+03   -0.12908E-07   -0.12140E-07  2336   0.204E-03
   1 F= -.76001933E+03 E0= -.76001933E+03  d E =-.254199E-67
  in kB       3.70617     0.68903     1.29793    -0.71418    -0.85615     1.04784
  largest force 2.1 meV/Å
point 10
DAV:  14    -0.760019330130E+03   -0.33688E-08   -0.20513E-08  2224   0.695E-04
   1 F= -.76001933E+03 E0= -.76001933E+03  d E =-.260381E-67
  in kB       3.70871     0.69066     1.30001    -0.71420    -0.85610     1.04768
  largest force 2.1 meV/Å
```

The last point's cell, positions and forces are:

```
  volume of cell :      920.18
      direct lattice vectors                 reciprocal lattice vectors
     7.496133500 -0.000632200  0.000250100     0.133401948 -0.006787754 -0.012400862
     0.528112300 10.380005200 -0.000460800     0.000008361  0.096338326 -0.007082440
     1.143551800  0.869298100 11.825908600    -0.000002821  0.000003897  0.084560085

 POSITION                                       TOTAL-FORCE (eV/Angst)
 -----------------------------------------------------------------------------------
      4.85735      9.65576      8.38877         0.000605      0.000102     -0.000205
      4.10765      3.98534      2.62130         0.000807      0.000008      0.000344
      1.92386      5.03634      3.34580         0.000817      0.001277     -0.001236
      2.75750     10.73157      9.28801         0.000183     -0.000901     -0.000633
      7.36308      1.60754      7.91740        -0.000358      0.000093     -0.000139
      2.29199      2.26634      2.14800         0.000009      0.000605     -0.000253
      6.63584      2.58838      3.78340        -0.000119     -0.000222      0.000075
      4.09465      2.02539      9.71959        -0.000571     -0.000272      0.000361
      3.31256     10.77054      6.79897         0.000695      0.000161     -0.000329
      4.59077      2.20404      0.96289         0.000076      0.000173     -0.000008
      3.37737      4.02167      5.06921        -0.000390      0.000124     -0.000308
      1.83168      2.16887     10.94306        -0.000811     -0.000444     -0.000442
      2.09075      2.72631      8.46675        -0.000868     -0.000727     -0.000282
      1.73319      7.43925      2.61024         0.000209      0.001177      0.000251
      7.07743      8.45786      3.40424        -0.000727     -0.000678     -0.000157
      7.40031      3.73850      9.17323        -0.000549     -0.000034     -0.000008
      4.88741      5.16053      8.02697         0.000297     -0.000211      0.000722
      7.43174      5.69730      2.05813         0.000833      0.000001     -0.000632
      4.17200      6.13616      3.81998         0.000490     -0.000223      0.000676
      1.75640      5.44248      9.62022         0.000428     -0.000445     -0.001118
      8.15895      3.76381      6.73547        -0.000271     -0.000360      0.000006
      2.23765      5.71122      0.90500         0.000673      0.000875     -0.000161
      1.09900      7.43548      5.08743        -0.000205     -0.000170      0.000093
      7.02846      5.44977     10.92787         0.001229     -0.000065      0.000254
      7.19849      6.14761      8.47214         0.000225      0.000466      0.000922
      6.40086      0.46078      2.56428        -0.000271     -0.000604      0.000206
      4.30997      1.60116      3.42203        -0.000213      0.000105     -0.000111
      5.08187      7.28876      9.25877         0.000039      0.000227      0.000111
      2.56274      8.61585      8.00659         0.000623     -0.000150     -0.000999
      5.04509      9.17091      2.19494        -0.000333      0.000141      0.000396
      1.81652      9.58231      3.85753        -0.000788      0.000447      0.000870
      6.93193      9.00402      9.56442         0.000134     -0.000135      0.000024
      5.76511      7.25733      6.80031         0.000007     -0.000540      0.000048
      7.27709      9.02281      0.91979        -0.000488     -0.000241      0.000236
      5.81802      0.48905      5.04691        -0.000333      0.000033      0.000073
      4.71611      9.12313     10.88122         0.000173      0.000481     -0.000142
      3.30876      9.90443      8.00785         0.000167     -0.000056      0.000154
      3.76382      2.47432      2.16817         0.000162     -0.000021     -0.000100
      3.44878      4.83861      3.83042         0.000182     -0.000078      0.000012
      2.61270      1.85975      9.71818         0.000194     -0.000120     -0.000083
      8.07043      2.91501      7.94776        -0.000231     -0.000054     -0.000076
      1.39905      5.93862      2.11129        -0.000122      0.000203     -0.000203
      1.12078      8.26647      3.85775        -0.000091     -0.000022     -0.000063
      7.77912      5.22783      9.66473        -0.000041     -0.000076      0.000135
      5.67385      6.42534      8.02475         0.000046      0.000078      0.000087
      6.52374      9.33310      2.16106        -0.000058     -0.000135      0.000157
      5.85355      1.32634      3.81751        -0.000015      0.000115     -0.000004
      5.46008      8.81391      9.63363        -0.000101      0.000052     -0.000058
      7.30923      3.05410      1.10869        -0.000632     -0.000427      0.000279
      1.59716      1.81864      4.82225         0.000002     -0.000255      0.000278
      2.43151      5.96826      6.97484        -0.001051      0.001060      0.000980
      7.59937      9.40642      6.93626         0.000036      0.000313     -0.000138
      6.59361      1.23444     10.76917        -0.000443      0.000305     -0.000300
      4.97189      6.51050      0.99877        -0.000966     -0.000421      0.000537
      6.69918      5.23976      4.84738         0.000183     -0.000073      0.000229
      2.56736      9.96178      1.07522         0.000119      0.000053     -0.000327
      4.79548      2.46572      6.98066        -0.000120      0.000079      0.000384
      4.26124      4.64292     10.76621         0.000325      0.000094      0.000100
      1.93344      8.06348     10.69460         0.001795     -0.000178     -0.001099
      4.33697      8.74773      4.86218        -0.000595     -0.000509      0.000612
 -----------------------------------------------------------------------------------
    total drift:                               -0.000481      0.000940      0.007114
```

Strain 2 is ε₂ = 1%.

```
point 1
DAV:  16    -0.759970626126E+03    0.20691E-05   -0.30449E-06  3264   0.147E-02
   1 F= -.75997063E+03 E0= -.75997063E+03  d E =-.109225E-98
  in kB      -6.06882   -23.91832    -9.21552    -3.95268    -1.10917    -0.20993
  largest force 618.4 meV/Å
point 2
DAV:  11    -0.760018332091E+03   -0.91289E-06   -0.10412E-05  4024   0.133E-02
   1 F= -.76001833E+03 E0= -.76001833E+03  d E =-.965161E-88
  in kB      -3.65123    -6.73424    -3.90334     0.87322    -1.09607     0.19974
  largest force 27.8 meV/Å
point 3
DAV:   9    -0.760018564139E+03    0.10558E-06   -0.15415E-05  4552   0.159E-02
   1 F= -.76001856E+03 E0= -.76001856E+03  d E =-.195394E-77
  in kB      -3.84347    -7.55259    -4.01139     0.75074    -1.13572     0.13837
  largest force 5.5 meV/Å
point 4
DAV:   6    -0.760018596975E+03    0.11807E-05   -0.93425E-06  3960   0.207E-02
   1 F= -.76001860E+03 E0= -.76001860E+03  d E =-.108306E-72
  in kB      -3.87641    -7.64526    -4.03743     0.70468    -1.12402     0.13934
  largest force 3.4 meV/Å
point 5
DAV:  14    -0.760018582561E+03   -0.11409E-07   -0.19375E-07  2416   0.302E-03
   1 F= -.76001858E+03 E0= -.76001858E+03  d E =-.174077E-69
  in kB      -3.88315    -7.61196    -4.03173     0.69453    -1.12325     0.14581
  largest force 3.2 meV/Å
point 6
DAV:  14    -0.760018599025E+03   -0.23945E-07   -0.10183E-07  2368   0.226E-03
   1 F= -.76001860E+03 E0= -.76001860E+03  d E =-.752790E-69
  in kB      -3.85142    -7.53965    -4.03004     0.72262    -1.11853     0.15188
  largest force 1.5 meV/Å
point 7
DAV:  14    -0.760018599070E+03    0.40018E-09   -0.17116E-08  2344   0.621E-04
   1 F= -.76001860E+03 E0= -.76001860E+03  d E =-.250844E-68
  in kB      -3.85111    -7.53921    -4.03059     0.72296    -1.11831     0.15191
  largest force 1.5 meV/Å
```

The last point's cell, positions and forces are:

```
  volume of cell :      938.77
      direct lattice vectors                 reciprocal lattice vectors
     7.571852000 -0.000638500  0.000250100     0.132067929 -0.006720549 -0.012400861
     0.533446800 10.483805300 -0.000460800     0.000008277  0.095384480 -0.007082440
     1.155102800  0.877991100 11.825908600    -0.000002793  0.000003859  0.084560085

 POSITION                                       TOTAL-FORCE (eV/Angst)
 -----------------------------------------------------------------------------------
      4.89542      9.75001      8.39546        -0.000117      0.000142     -0.000564
      4.14267      4.01119      2.62308         0.000072      0.000718      0.000325
      1.96185      5.09210      3.33350        -0.000282     -0.000583     -0.000172
      2.79556     10.85248      9.28065        -0.000382     -0.000546     -0.000336
      7.43635      1.65383      7.91567        -0.000351     -0.001050     -0.000143
      2.33938      2.27892      2.15023        -0.000304     -0.000153     -0.001456
      6.69731      2.58432      3.79269         0.000306      0.000882      0.000173
      4.10806      2.06057      9.72122         0.000223     -0.000245     -0.000276
      3.37332     10.88410      6.79731        -0.000143      0.000154     -0.000445
      4.63830      2.23578      0.96051         0.001016      0.000256      0.000619
      3.39177      4.05234      5.06386        -0.000308     -0.000507     -0.000025
      1.84028      2.17375     10.94371         0.000642     -0.000170      0.000643
      2.09552      2.75325      8.47244        -0.000096      0.000327      0.000557
      1.74643      7.50520      2.61462         0.000275      0.000629      0.000618
      7.16443      8.54553      3.40006        -0.000234     -0.000463      0.000343
      7.47968      3.78809      9.17029        -0.000351     -0.000618     -0.000001
      4.93401      5.24300      8.02393        -0.000322     -0.001178     -0.000303
      7.54214      5.74790      2.04514        -0.000283      0.000154     -0.000223
      4.21991      6.16276      3.82532         0.000156      0.001182      0.000289
      1.74022      5.50968      9.62799         0.000283     -0.000342      0.000290
      8.25186      3.80655      6.73805         0.000298      0.000433     -0.000312
      2.27911      5.79397      0.90051         0.000050      0.000237      0.000093
      1.09532      7.50285      5.08605        -0.000050     -0.000168     -0.000095
      7.08036      5.49080     10.92725        -0.000213      0.000245     -0.000053
      7.25284      6.20561      8.47790         0.000361      0.000257     -0.000409
      6.45702      0.45498      2.57482         0.000102      0.000301      0.000666
      4.36494      1.61882      3.41647        -0.000491     -0.000306     -0.000083
      5.13853      7.37332      9.25267         0.000111     -0.000285     -0.000262
      2.59161      8.73593      8.00118        -0.000082     -0.000626     -0.000285
      5.12522      9.25128      2.19458        -0.000204     -0.000330     -0.000670
      1.83584      9.64846      3.86367         0.000313      0.000986      0.000485
      6.97308      9.10340      9.57117         0.000185      0.000493      0.000525
      5.83832      7.33262      6.79933         0.000061      0.000207     -0.000240
      7.36258      9.13223      0.92103         0.000667     -0.000039      0.000264
      5.85064      0.49057      5.05117        -0.000592     -0.000038      0.000137
      4.75023      9.19757     10.88216        -0.000464     -0.000220     -0.000258
      3.35095     10.01791      8.00690         0.000593     -0.000106      0.000570
      3.81092      2.49639      2.16834         0.000312     -0.000200     -0.000308
      3.48240      4.87214      3.82760        -0.000646     -0.000531     -0.000018
      2.62631      1.88092      9.71764        -0.000318      0.000170      0.000305
      8.15236      2.95772      7.95005         0.000204      0.000577      0.000209
      1.43275      6.00198      2.10564         0.000260     -0.000170     -0.000250
      1.13004      8.33682      3.85818        -0.000565     -0.000547     -0.000173
      7.83945      5.28261      9.66605        -0.000335      0.000288      0.000230
      5.73207      6.50175      8.02403         0.000488      0.000190      0.000071
      6.60381      9.42701      2.16321         0.000185     -0.000303     -0.000288
      5.90399      1.32755      3.82128        -0.000638     -0.000336     -0.000350
      5.50184      8.90144      9.63518        -0.000281      0.000099      0.000456
      7.38655      3.07644      1.11321         0.000137      0.000207      0.000146
      1.61355      1.82814      4.82225        -0.000020      0.000079     -0.000459
      2.45050      6.02913      6.97803         0.000119      0.000013     -0.000097
      7.67323      9.50880      6.94235        -0.000038     -0.000132      0.000192
      6.64911      1.25224     10.76168        -0.000030      0.000373      0.000298
      5.03949      6.56984      1.00637        -0.000117      0.000269      0.000010
      6.77511      5.28097      4.83966         0.000151      0.000453      0.000015
      2.60615     10.05355      1.08199         0.000456     -0.000014     -0.000062
      4.83687      2.49527      6.98423         0.000091     -0.000136      0.000179
      4.30278      4.69431     10.75739        -0.000098     -0.000158      0.000031
      1.95769      8.14807     10.68775         0.000231      0.000143      0.000072
      4.38482      8.82103      4.85548         0.000005      0.000037     -0.000197
 -----------------------------------------------------------------------------------
    total drift:                               -0.004961     -0.003447      0.005177
```

Strain 2 reversed is ε₂ = −1%.

```
point 1
DAV:  14    -0.759966637617E+03   -0.13977E-05   -0.66619E-06  3976   0.230E-02
   1 F= -.75996664E+03 E0= -.75996664E+03  d E =-.627744E-12
  in kB       3.09290    22.08444     6.50768     4.38268     1.34268     0.21388
  largest force 664.1 meV/Å
point 2
DAV:  12    -0.760015243973E+03    0.21800E-05   -0.82306E-06  3760   0.148E-02
   1 F= -.76001524E+03 E0= -.76001524E+03  d E =-.351291E-97
  in kB       0.55665     4.09500     1.00299    -0.57506     1.54136    -0.30854
  largest force 35.4 meV/Å
point 3
DAV:  11    -0.760014872299E+03    0.13627E-05   -0.33074E-06  3136   0.204E-02
   1 F= -.76001487E+03 E0= -.76001487E+03  d E =-.340702E-82
  in kB       0.85835     4.76938     0.88574    -0.83199     1.28110    -0.07571
  largest force 28.0 meV/Å
point 4
DAV:  11    -0.760016262343E+03    0.66742E-06   -0.18586E-06  3136   0.136E-02
   1 F= -.76001626E+03 E0= -.76001626E+03  d E =-.149267E-80
  in kB       0.77833     5.02592     1.26833    -0.71949     1.34262    -0.25107
  largest force 7.3 meV/Å
point 5
DAV:  14    -0.760016336818E+03   -0.14807E-07   -0.17740E-07  2392   0.226E-03
   1 F= -.76001634E+03 E0= -.76001634E+03  d E =-.384093E-77
  in kB       0.72494     4.79587     1.16608    -0.68489     1.34999    -0.24506
  largest force 3.2 meV/Å
point 6
DAV:  14    -0.760016336759E+03   -0.18263E-07   -0.20436E-07  2368   0.256E-03
   1 F= -.76001634E+03 E0= -.76001634E+03  d E =-.801491E-75
  in kB       0.73074     4.74325     1.14974    -0.69384     1.35566    -0.24997
  largest force 3.9 meV/Å
point 7
DAV:  14    -0.760016351274E+03   -0.15352E-07   -0.16474E-07  2368   0.228E-03
   1 F= -.76001635E+03 E0= -.76001635E+03  d E =-.134770E-73
  in kB       0.74556     4.80374     1.16281    -0.69975     1.35638    -0.25175
  largest force 1.1 meV/Å
point 8
DAV:  14    -0.760016351309E+03    0.27721E-08   -0.23579E-08  2296   0.853E-04
   1 F= -.76001635E+03 E0= -.76001635E+03  d E =-.955296E-73
  in kB       0.74782     4.80660     1.16536    -0.70010     1.35625    -0.25136
  largest force 0.8 meV/Å
```

The last point's cell, positions and forces are:

```
  volume of cell :      920.18
      direct lattice vectors                 reciprocal lattice vectors
     7.571852000 -0.000625900  0.000250100     0.132067929 -0.006856318 -0.012400861
     0.533446800 10.276205100 -0.000460800     0.000008278  0.097311440 -0.007082440
     1.155102800  0.860605100 11.825908600    -0.000002793  0.000003937  0.084560085

 POSITION                                       TOTAL-FORCE (eV/Angst)
 -----------------------------------------------------------------------------------
      4.89535      9.56654      8.39119        -0.000229     -0.000203      0.000018
      4.14880      3.95620      2.62969         0.000361     -0.000034     -0.000086
      1.95552      4.98091      3.35364        -0.000032     -0.000219     -0.000298
      2.78505     10.61501      9.28790        -0.000284      0.000049      0.000024
      7.46261      1.56604      7.90263         0.000090      0.000201      0.000073
      2.33912      2.23216      2.15461         0.000153      0.000294     -0.000139
      6.68855      2.58512      3.78829        -0.000006     -0.000555      0.000584
      4.10836      2.01808      9.73121        -0.000022     -0.000126     -0.000341
      3.34665     10.67002      6.79928         0.000217     -0.000264     -0.000137
      4.63407      2.18634      0.96221         0.000106      0.000220      0.000066
      3.41345      3.97288      5.07747        -0.000155     -0.000087     -0.000315
      1.83947      2.14973     10.94419         0.000254     -0.000012      0.000156
      2.10375      2.70815      8.46620        -0.000244     -0.000074      0.000008
      1.75101      7.37648      2.61722         0.000154     -0.000076      0.000081
      7.15777      8.36582      3.40235         0.000091     -0.000028     -0.000167
      7.47491      3.69004      9.16323        -0.000251      0.000010      0.000005
      4.94909      5.08424      8.01393         0.000300     -0.000163     -0.000059
      7.53750      5.62600      2.05259        -0.000071      0.000166      0.000076
      4.19820      6.09666      3.83824        -0.000242     -0.000002      0.000265
      1.74307      5.40426      9.61801         0.000027     -0.000312     -0.000250
      8.24401      3.73166      6.72846        -0.000164      0.000035      0.000009
      2.27359      5.65832      0.91152        -0.000086      0.000075      0.000004
      1.10835      7.36255      5.09273        -0.000255     -0.000148     -0.000096
      7.08850      5.39266     10.92058         0.000039      0.000219      0.000133
      7.25451      6.09182      8.46275         0.000090      0.000106      0.000140
      6.46719      0.46639      2.56011         0.000415      0.000092     -0.000081
      4.36750      1.57778      3.42380         0.000232      0.000100      0.000019
      5.12827      7.20428      9.25396        -0.000134      0.000000      0.000223
      2.60702      8.50687      7.99823        -0.000012      0.000428     -0.000126
      5.12253      9.06836      2.18483         0.000069      0.000384     -0.000039
      1.81224      9.51514      3.86512        -0.000236     -0.000281      0.000421
      6.97694      8.91992      9.56323        -0.000009     -0.000147      0.000116
      5.81027      7.19173      6.79404        -0.000243      0.000202     -0.000054
      7.35830      8.92886      0.91534         0.000001      0.000111     -0.000054
      5.88561      0.47626      5.04530        -0.000372     -0.000126     -0.000438
      4.76434      9.02945     10.88523        -0.000028     -0.000119      0.000143
      3.34550      9.79949      8.00510        -0.000027      0.000014      0.000010
      3.81032      2.44579      2.17213        -0.000127      0.000184     -0.000094
      3.48128      4.79560      3.84236         0.000032     -0.000234     -0.000257
      2.62641      1.84732      9.72137         0.000068     -0.000050     -0.000071
      8.15891      2.87856      7.93816        -0.000001     -0.000071      0.000138
      1.42784      5.87575      2.11481        -0.000001      0.000066     -0.000121
      1.12645      8.19484      3.86384        -0.000011      0.000027     -0.000183
      7.84254      5.18021      9.65789         0.000045     -0.000022     -0.000090
      5.72706      6.35429      8.01551        -0.000087      0.000311      0.000215
      6.60109      9.23435      2.15546        -0.000028     -0.000002     -0.000004
      5.91414      1.31838      3.81922        -0.000011      0.000079     -0.000090
      5.50550      8.72775      9.63451        -0.000034     -0.000209     -0.000052
      7.38561      3.00527      1.10899        -0.000016      0.000009      0.000336
      1.59927      1.81598      4.81962        -0.000020     -0.000216     -0.000217
      2.46592      5.89653      6.98000        -0.000116      0.000069     -0.000011
      7.68717      9.29338      6.94491         0.000009      0.000150      0.000114
      6.65186      1.23601     10.76286         0.000021     -0.000332      0.000022
      5.03300      6.42474      1.00637         0.000188      0.000144      0.000449
      6.75842      5.20879      4.84030         0.000687      0.000189     -0.000166
      2.60265      9.84686      1.07819         0.000068      0.000370      0.000095
      4.85026      2.42426      6.98765        -0.000114     -0.000130     -0.000116
      4.30145      4.60924     10.76828         0.000019     -0.000013      0.000073
      1.95425      7.98825     10.69903        -0.000019      0.000088      0.000119
      4.37449      8.68302      4.85429        -0.000045     -0.000137      0.000018
 -----------------------------------------------------------------------------------
    total drift:                                0.000661      0.001419      0.004144
```

Strain 3 is ε₃ = 1%.

```
point 1
DAV:  20    -0.759969092389E+03   -0.20556E-05   -0.11718E-05  3640   0.121E-02
   1 F= -.75996909E+03 E0= -.75996909E+03  d E =-.174683E-86
  in kB      -7.18265    -9.20327   -24.37496     2.43412     2.25836     3.34410
  largest force 577.0 meV/Å
point 2
DAV:  11    -0.760020815354E+03   -0.25961E-06   -0.14806E-05  4560   0.168E-02
   1 F= -.76002082E+03 E0= -.76002082E+03  d E =-.357225E-87
  in kB      -4.21051    -3.93613    -5.83316    -0.31088    -0.29507    -0.55718
  largest force 27.3 meV/Å
point 3
DAV:   9    -0.760021147701E+03    0.19211E-05   -0.37794E-06  3264   0.183E-02
   1 F= -.76002115E+03 E0= -.76002115E+03  d E =-.253332E-79
  in kB      -4.22711    -4.04470    -6.48418    -0.12867    -0.24450    -0.36582
  largest force 6.0 meV/Å
point 4
DAV:   7    -0.760021135177E+03    0.25405E-05   -0.10701E-05  4248   0.239E-02
   1 F= -.76002114E+03 E0= -.76002114E+03  d E =-.450459E-75
  in kB      -4.28679    -4.12619    -6.64378    -0.13806    -0.20277    -0.32975
  largest force 5.3 meV/Å
point 5
DAV:  14    -0.760021160598E+03   -0.12676E-06   -0.55848E-07  2368   0.430E-03
   1 F= -.76002116E+03 E0= -.76002116E+03  d E =-.417890E-72
  in kB      -4.28131    -4.11343    -6.63296    -0.14050    -0.20098    -0.33683
  largest force 3.3 meV/Å
point 6
DAV:  14    -0.760021141423E+03   -0.15454E-07   -0.19067E-07  2456   0.271E-03
   1 F= -.76002114E+03 E0= -.76002114E+03  d E =-.935784E-68
  in kB      -4.24157    -4.09310    -6.63928    -0.13580    -0.19567    -0.31846
  largest force 4.9 meV/Å
point 7
DAV:  14    -0.760021171445E+03   -0.23807E-07   -0.24055E-07  2368   0.296E-03
   1 F= -.76002117E+03 E0= -.76002117E+03  d E =-.626516E-65
  in kB      -4.25220    -4.10308    -6.62885    -0.13326    -0.20583    -0.32863
  largest force 1.9 meV/Å
point 8
DAV:  14    -0.760021171674E+03    0.41691E-08   -0.65573E-08  2344   0.118E-03
   1 F= -.76002117E+03 E0= -.76002117E+03  d E =-.464019E-63
  in kB      -4.24812    -4.09722    -6.62425    -0.13250    -0.20523    -0.32835
  largest force 1.8 meV/Å
```

The last point's cell, positions and forces are:

```
  volume of cell :      938.77
      direct lattice vectors                 reciprocal lattice vectors
     7.571852000 -0.000632200  0.000252600     0.132067929 -0.006787755 -0.012278080
     0.533446800 10.380005200 -0.000465400     0.000008278  0.096338326 -0.007012317
     1.155102800  0.869298100 11.944167700    -0.000002793  0.000003897  0.083722856

 POSITION                                       TOTAL-FORCE (eV/Angst)
 -----------------------------------------------------------------------------------
      4.89405      9.65430      8.47838         0.000084      0.000198     -0.000567
      4.14383      3.98249      2.65177        -0.000050     -0.000196     -0.000378
      1.96213      5.04060      3.36763         0.000161     -0.000082      0.000256
      2.79462     10.73374      9.37006         0.000227      0.000200      0.000871
      7.43912      1.61150      8.00101        -0.000223      0.000242      0.000565
      2.33858      2.24901      2.18132        -0.000322     -0.000018     -0.000200
      6.69690      2.58636      3.82417         0.000239     -0.000428     -0.000123
      4.11296      2.04564      9.80412         0.000158     -0.000011      0.000218
      3.35679     10.76856      6.87953        -0.000386     -0.000012     -0.000180
      4.63378      2.20766      0.98726         0.000057     -0.000330     -0.000189
      3.40585      4.02427      5.10073        -0.000096     -0.000212      0.001241
      1.85181      2.15877     11.03604        -0.000207     -0.000033      0.000825
      2.09617      2.72743      8.55643         0.000307      0.000115     -0.000706
      1.74631      7.44287      2.64554         0.000182     -0.000448     -0.000538
      7.16416      8.46000      3.43452        -0.000067      0.000182      0.000004
      7.48111      3.74000      9.25899        -0.000016      0.000127      0.000477
      4.93432      5.15621      8.12580         0.000378     -0.000091     -0.000235
      7.53676      5.68599      2.08049        -0.000200      0.000146      0.000464
      4.21726      6.13253      3.84982        -0.000380      0.000400     -0.000041
      1.74352      5.46478      9.70975         0.000441      0.000278     -0.000362
      8.24348      3.76553      6.81959        -0.000273     -0.000230     -0.000871
      2.26799      5.73380      0.92663         0.000498      0.000111     -0.000450
      1.10612      7.43989      5.12403         0.000444     -0.000245      0.000310
      7.09071      5.44153     11.01909        -0.000491      0.000156      0.000443
      7.24958      6.14594      8.56187        -0.000191     -0.000013     -0.000075
      6.45938      0.46126      2.60283        -0.000378      0.000471     -0.000419
      4.36750      1.60201      3.45145        -0.000103     -0.000320      0.000355
      5.13420      7.28980      9.34408         0.000290      0.000307     -0.000034
      2.59398      8.61893      8.09101        -0.000025     -0.000196      0.000085
      5.11934      9.15650      2.23201        -0.000256      0.000427      0.000568
      1.83305      9.58334      3.89225         0.000247      0.000143     -0.000391
      6.97829      9.01515      9.64863        -0.000138     -0.000215     -0.000103
      5.81364      7.24382      6.88156        -0.000349      0.000007      0.000042
      7.34838      9.03363      0.94677         0.000181      0.000410     -0.000485
      5.86667      0.49020      5.08659         0.000090      0.000161      0.001097
      4.76594      9.11801     10.97405        -0.000218     -0.000229      0.000817
      3.34654      9.90458      8.09097         0.000271     -0.000217      0.000035
      3.80958      2.46890      2.19765        -0.000126      0.000204      0.000179
      3.48533      4.83888      3.85978         0.000134      0.000464     -0.000340
      2.63135      1.86361      9.80579         0.000450     -0.000018     -0.000123
      8.15178      2.91675      8.03299        -0.000233     -0.000304     -0.000153
      1.42706      5.94208      2.13578        -0.000046      0.000127      0.000542
      1.13161      8.26981      3.89241         0.000055      0.000177      0.000259
      7.84347      5.23276      9.75379        -0.000057      0.000141     -0.000520
      5.72408      6.42020      8.11271         0.000001     -0.000100      0.000347
      6.59766      9.33204      2.19331        -0.000248      0.000225      0.000515
      5.90934      1.32653      3.85563         0.000107      0.000275     -0.000200
      5.50726      8.81600      9.72197         0.000225     -0.000333     -0.000269
      7.38650      3.03688      1.12828         0.000255      0.000054      0.000386
      1.61395      1.82187      4.87093         0.000128      0.000307     -0.000232
      2.45653      5.96252      7.04617        -0.000042     -0.000138      0.000433
      7.67184      9.40140      7.01011        -0.000135      0.000402     -0.000244
      6.65307      1.24450     10.87419        -0.000003      0.000001     -0.001048
      5.03754      6.49638      1.01104        -0.000012     -0.000168     -0.000207
      6.77205      5.24502      4.89062         0.000339     -0.000422     -0.000347
      2.60245      9.94278      1.08719         0.000154     -0.000112      0.000620
      4.84037      2.46101      7.05645        -0.000129      0.000720     -0.000320
      4.30266      4.65011     10.87035        -0.000618     -0.001003     -0.001391
      1.96198      8.06764     10.79323        -0.000635     -0.000850     -0.000742
      4.38054      8.74735      4.89894         0.000553     -0.000203      0.000531
 -----------------------------------------------------------------------------------
    total drift:                               -0.000987     -0.001848      0.003886
```

Strain 3 reversed is ε₃ = −1%.

```
point 1
DAV:  16    -0.759964607217E+03   -0.14619E-05   -0.89079E-06  3728   0.175E-02
   1 F= -.75996461E+03 E0= -.75996461E+03  d E =-.158679E-12
  in kB       4.32774     6.52139    22.66699    -2.70844    -2.50794    -3.73333
  largest force 616.9 meV/Å
point 2
DAV:  12    -0.760018553796E+03   -0.65502E-06   -0.14545E-05  4344   0.142E-02
   1 F= -.76001855E+03 E0= -.76001855E+03  d E =-.124254E-78
  in kB       1.12622     0.95872     3.63709     0.06828     0.18408     0.39407
  largest force 19.7 meV/Å
point 3
DAV:  10    -0.760018494561E+03   -0.19858E-05   -0.27858E-05  5840   0.177E-02
   1 F= -.76001849E+03 E0= -.76001849E+03  d E =-.329545E-72
  in kB       1.15367     1.01367     3.48830     0.11107     0.36147     0.30475
  largest force 17.0 meV/Å
point 4
DAV:  10    -0.760019143421E+03   -0.13714E-05   -0.17631E-05  4736   0.103E-02
   1 F= -.76001914E+03 E0= -.76001914E+03  d E =-.682694E-68
  in kB       1.27848     1.08724     3.65452     0.07839     0.23912     0.34598
  largest force 3.6 meV/Å
point 5
DAV:  14    -0.760019141953E+03   -0.15294E-07   -0.13595E-07  2392   0.190E-03
   1 F= -.76001914E+03 E0= -.76001914E+03  d E =-.440141E-67
  in kB       1.23599     1.07462     3.69868     0.07997     0.25663     0.32271
  largest force 3.2 meV/Å
point 6
DAV:  14    -0.760019163357E+03   -0.19922E-07   -0.19755E-07  2368   0.268E-03
   1 F= -.76001916E+03 E0= -.76001916E+03  d E =-.311918E-66
  in kB       1.24281     1.07312     3.68291     0.08301     0.25252     0.32431
  largest force 1.2 meV/Å
point 7
DAV:  14    -0.760019163471E+03    0.68394E-09   -0.27922E-08  2368   0.998E-04
   1 F= -.76001916E+03 E0= -.76001916E+03  d E =-.421169E-66
  in kB       1.24172     1.07193     3.68235     0.08314     0.25213     0.32428
  largest force 1.1 meV/Å
```

The last point's cell, positions and forces are:

```
  volume of cell :      920.18
      direct lattice vectors                 reciprocal lattice vectors
     7.571852000 -0.000632200  0.000247600     0.132067929 -0.006787755 -0.012526123
     0.533446800 10.380005200 -0.000456200     0.000008278  0.096338326 -0.007153980
     1.155102800  0.869298100 11.707649500    -0.000002793  0.000003897  0.085414227

 POSITION                                       TOTAL-FORCE (eV/Angst)
 -----------------------------------------------------------------------------------
      4.89906      9.66240      8.30850        -0.000173      0.000156      0.000226
      4.14726      3.98598      2.60276         0.000083     -0.000052     -0.000138
      1.95337      5.03206      3.31965         0.000366     -0.000087     -0.000249
      2.78583     10.73194      9.19625        -0.000182      0.000123     -0.000097
      7.46182      1.60750      7.81596         0.000005      0.000557     -0.000138
      2.34041      2.26393      2.11844         0.000555      0.000169     -0.000083
      6.68546      2.58380      3.76001        -0.000118     -0.000324      0.000170
      4.10224      2.03078      9.65178        -0.000521      0.000022      0.000094
      3.36807     10.78759      6.71612         0.000442     -0.000250     -0.000372
      4.64173      2.21811      0.93536         0.000036      0.000330     -0.000638
      3.39404      3.99592      5.04091        -0.000154     -0.000408     -0.000209
      1.82511      2.16028     10.85216        -0.000331     -0.000191      0.000294
      2.10370      2.73383      8.38411        -0.000120     -0.000066      0.000025
      1.75205      7.43968      2.58851         0.000130     -0.000209     -0.000054
      7.15703      8.45144      3.36723         0.000175      0.000042     -0.000264
      7.47255      3.73726      9.07432        -0.000157      0.000044      0.000257
      4.95133      5.17229      7.90510         0.000056      0.000179     -0.000268
      7.54304      5.69023      2.01645         0.000561     -0.000038     -0.000174
      4.19800      6.12518      3.82132        -0.000401     -0.000754      0.000120
      1.73876      5.44733      9.53952        -0.000218     -0.000068     -0.000118
      8.25431      3.77324      6.64775         0.000170      0.000362     -0.000175
      2.28575      5.71988      0.88657         0.000207      0.000484     -0.000640
      1.09463      7.42531      5.05580        -0.000498     -0.000387     -0.000058
      7.07462      5.44209     10.82741         0.000338      0.000206      0.000680
      7.25960      6.15117      8.37801        -0.000317      0.000013      0.000438
      6.46525      0.46133      2.53336         0.000367     -0.000019      0.000086
      4.36256      1.59407      3.38678         0.000502      0.000083     -0.000568
      5.13268      7.28664      9.15994        -0.000323     -0.000150      0.000108
      2.60817      8.62358      7.90279        -0.000042      0.000109     -0.000078
      5.13017      9.16426      2.14334         0.000350      0.000114     -0.000135
      1.81257      9.58132      3.83978        -0.000167     -0.000561      0.000408
      6.97179      9.00611      9.48832         0.000087     -0.000022     -0.000007
      5.84011      7.28418      6.71085         0.000187      0.000608      0.000119
      7.37695      9.02981      0.89025         0.000319      0.000097     -0.000293
      5.86480      0.47564      5.00989        -0.001069     -0.000258      0.000324
      4.74639      9.10594     10.79235        -0.000038     -0.000067      0.000430
      3.35277      9.91306      7.91882        -0.000180     -0.000236     -0.000010
      3.81217      2.47504      2.14126        -0.000511      0.000185      0.000279
      3.47560      4.82697      3.81282         0.000130      0.000596      0.000219
      2.62020      1.86225      9.63426         0.000600     -0.000175      0.000036
      8.16051      2.91927      7.85532        -0.000246     -0.000398     -0.000126
      1.43382      5.93703      2.08521        -0.000406      0.000073      0.000136
      1.12338      8.26222      3.83119         0.000299      0.000492      0.000193
      7.83728      5.22925      9.57044         0.000299     -0.000268     -0.000397
      5.73764      6.43708      7.92386         0.000178     -0.000424     -0.000229
      6.60898      9.33067      2.12446        -0.000360      0.000149      0.000114
      5.90594      1.31945      3.78563         0.000327      0.000387      0.000036
      5.49995      8.81147      9.54774         0.000276     -0.000115     -0.000041
      7.38658      3.04559      1.09609        -0.000006      0.000097     -0.000376
      1.59801      1.81812      4.76847        -0.000821      0.000325     -0.000010
      2.45956      5.96694      6.91341        -0.000301     -0.000261      0.000538
      7.68918      9.40534      6.87895         0.000329     -0.000365      0.000410
      6.64703      1.24287     10.64974        -0.000796     -0.000033      0.000291
      5.03472      6.49773      1.00508         0.000861      0.000086     -0.000257
      6.76147      5.24296      4.78912        -0.000328     -0.000150     -0.000752
      2.60782      9.95685      1.07480        -0.000057      0.000457      0.000346
      4.84620      2.46346      6.91796         0.000704     -0.000209      0.000060
      4.30231      4.65298     10.65204        -0.000144     -0.000075      0.000394
      1.95133      8.06824     10.59093         0.000226      0.000109      0.000141
      4.37917      8.75466      4.80903        -0.000183     -0.000032     -0.000015
 -----------------------------------------------------------------------------------
    total drift:                               -0.002563      0.002495      0.003247
```

Strain 4 is ε₄ = 1.5%.

```
point 1
DAV:  15    -0.759969364664E+03    0.17292E-05   -0.41853E-06  3456   0.144E-02
   1 F= -.75996936E+03 E0= -.75996936E+03  d E =-.501598E-13
  in kB      -0.88670    -3.23334     2.32029    -0.25870   -15.20032     3.86835
  largest force 618.6 meV/Å
point 2
DAV:  12    -0.760021239991E+03    0.28363E-05   -0.48089E-06  3136   0.177E-02
   1 F= -.76002124E+03 E0= -.76002124E+03  d E =-.317440-109
  in kB      -0.49794    -3.32375    -1.58496    -0.45963    -2.81547     0.70188
  largest force 22.5 meV/Å
point 3
DAV:   9    -0.760021481810E+03    0.18107E-05   -0.26454E-05  5504   0.282E-02
   1 F= -.76002148E+03 E0= -.76002148E+03  d E =-.482859E-95
  in kB      -0.19804    -3.26083    -1.80600    -0.35972    -3.02626     0.81223
  largest force 17.8 meV/Å
point 4
DAV:  10    -0.760021817595E+03   -0.12137E-05   -0.16667E-05  4672   0.108E-02
   1 F= -.76002182E+03 E0= -.76002182E+03  d E =-.283971E-89
  in kB      -0.33971    -3.39135    -1.76218    -0.40366    -3.16551     0.77741
  largest force 7.3 meV/Å
point 5
DAV:  14    -0.760021862547E+03   -0.15076E-07   -0.16372E-07  2528   0.237E-03
   1 F= -.76002186E+03 E0= -.76002186E+03  d E =-.454366E-80
  in kB      -0.35192    -3.36970    -1.82767    -0.38831    -3.11098     0.81772
  largest force 3.6 meV/Å
point 6
DAV:  14    -0.760021900107E+03   -0.16582E-07   -0.17815E-07  2376   0.223E-03
   1 F= -.76002190E+03 E0= -.76002190E+03  d E =-.302597E-76
  in kB      -0.34170    -3.36632    -1.81312    -0.39187    -3.10518     0.80805
  largest force 2.6 meV/Å
point 7
DAV:  14    -0.760021900198E+03    0.13228E-07   -0.21999E-08  2344   0.954E-04
   1 F= -.76002190E+03 E0= -.76002190E+03  d E =-.681625E-74
  in kB      -0.34273    -3.36711    -1.81382    -0.39200    -3.10537     0.80811
  largest force 2.6 meV/Å
```

The last point's cell, positions and forces are:

```
  volume of cell :      929.42
      direct lattice vectors                 reciprocal lattice vectors
     7.571852000 -0.000630300  0.000245400     0.132067929 -0.006695125 -0.012350648
     0.533446800 10.380001700  0.077389200     0.000008277  0.096396867 -0.007805416
     1.155102800  0.957992400 11.832428300    -0.000002793 -0.000630338  0.084564813

 POSITION                                       TOTAL-FORCE (eV/Angst)
 -----------------------------------------------------------------------------------
      4.90357      9.73542      8.45977        -0.000303     -0.000125     -0.000250
      4.13455      3.99879      2.65590         0.000064      0.000064      0.000566
      1.95143      5.04803      3.39054         0.000492      0.000135      0.000218
      2.80111     10.80804      9.36033        -0.000269     -0.000107     -0.000459
      7.46009      1.67927      7.93000        -0.000270     -0.000293     -0.000092
      2.33037      2.27220      2.16337        -0.000115      0.000287      0.000586
      6.67736      2.60353      3.80531         0.000161      0.000041     -0.000013
      4.11262      2.11597      9.74471        -0.000191      0.000049     -0.000504
      3.36175     10.85266      6.87114         0.000588      0.000054     -0.000202
      4.63089      2.23337      0.98095        -0.000313     -0.000249      0.000183
      3.40779      4.02209      5.10547        -0.000932      0.000079     -0.000133
      1.83890      2.22800     10.95149         0.000255      0.000400     -0.000391
      2.10783      2.80890      8.48139        -0.000245      0.000132     -0.000314
      1.74136      7.45776      2.68069        -0.000083     -0.000029      0.000581
      7.15540      8.46934      3.47539         0.000489      0.000125      0.000307
      7.48472      3.81044      9.18952         0.000072      0.000135     -0.000336
      4.94990      5.23707      8.06242         0.000001     -0.000383     -0.000056
      7.53716      5.70522      2.09151        -0.000009     -0.000163      0.000690
      4.20222      6.14410      3.86873         0.000383     -0.000484      0.000637
      1.74573      5.52715      9.66645        -0.000012     -0.000044     -0.000369
      8.24530      3.84181      6.75255         0.000059     -0.000446     -0.000686
      2.27794      5.75408      0.95941        -0.000355     -0.000646      0.000600
      1.10631      7.45120      5.15734        -0.000235      0.000033      0.000438
      7.08391      5.50288     10.95828         0.000072      0.000405     -0.000438
      7.26132      6.22548      8.51087         0.000076      0.000036     -0.000546
      6.45187      0.47903      2.57689        -0.000384     -0.000048      0.000543
      4.35386      1.60890      3.43470         0.000236      0.000134      0.000439
      5.14185      7.36059      9.30343         0.000237      0.000131     -0.000773
      2.60782      8.69570      8.07303        -0.000557      0.000183     -0.000173
      5.12432      9.17162      2.25184         0.000149      0.000004      0.000589
      1.81626      9.60186      3.92879         0.000044      0.000202      0.000339
      6.97697      9.08606      9.64438         0.000102     -0.000058     -0.000329
      5.82646      7.33978      6.84401        -0.000333     -0.000879     -0.000998
      7.37054      9.05740      0.99728        -0.000633     -0.000372      0.000696
      5.86115      0.49745      5.05901        -0.000219      0.000612      0.000468
      4.74957      9.17486     10.94460         0.000119      0.000115     -0.000325
      3.35443      9.98466      8.07909        -0.000369     -0.000107      0.000169
      3.80165      2.48867      2.18853        -0.000132      0.000197     -0.000516
      3.47826      4.84653      3.87110         0.000521      0.000156     -0.000281
      2.63120      1.93709      9.72931         0.000104      0.000100      0.000592
      8.16024      2.99087      7.96363         0.000040      0.000378      0.000336
      1.42701      5.95914      2.16139        -0.000016      0.000000     -0.000787
      1.12545      8.28305      3.92810        -0.000094     -0.000216     -0.000265
      7.84521      5.29980      9.69778        -0.000266      0.000048      0.000709
      5.73538      6.50311      8.06585         0.000673      0.000731      0.000445
      6.60245      9.34873      2.23401         0.000010     -0.000292     -0.000939
      5.89850      1.33823      3.83157        -0.000153     -0.000362     -0.000228
      5.50564      8.88486      9.69933         0.000373     -0.000031      0.000311
      7.38841      3.04661      1.12939        -0.000218      0.000036      0.000505
      1.58760      1.86087      4.82991         0.000230     -0.000032      0.000305
      2.47200      6.00895      7.02332         0.000163      0.001114     -0.000872
      7.69679      9.45254      7.01973         0.000784      0.000027      0.000332
      6.64671      1.32712     10.77684        -0.000299      0.000313     -0.000077
      5.04200      6.49983      1.04834         0.002524      0.000111     -0.000451
      6.75111      5.28416      4.87804         0.000491     -0.000072     -0.000711
      2.61410      9.95237      1.14891         0.000121      0.000003     -0.000018
      4.85414      2.50969      7.00031         0.000184      0.000237     -0.000165
      4.29902      4.73244     10.79950        -0.000173     -0.000300      0.000011
      1.95501      8.14657     10.75733        -0.001476     -0.000142      0.000804
      4.37034      8.78910      4.92053        -0.001164     -0.000929      0.000297
 -----------------------------------------------------------------------------------
    total drift:                               -0.002264      0.002454     -0.000622
```

Strain 4 reversed is ε₄ = −1.5%.

```
point 1
DAV:  14    -0.759969664936E+03    0.21975E-05   -0.10865E-05  4432   0.232E-02
   1 F= -.75996966E+03 E0= -.75996966E+03  d E =-.320368E-98
  in kB      -2.22780     0.49390    -4.78432     0.12455    15.10031    -3.92400
  largest force 585.4 meV/Å
point 2
DAV:  12    -0.760020700553E+03   -0.16095E-06   -0.68690E-06  3416   0.126E-02
   1 F= -.76002070E+03 E0= -.76002070E+03  d E =-.253464E-95
  in kB      -2.89844     0.54342    -0.86575     0.45783     2.62343    -0.73411
  largest force 31.6 meV/Å
point 3
DAV:  10    -0.760020885484E+03   -0.17800E-05   -0.26582E-05  6288   0.212E-02
   1 F= -.76002089E+03 E0= -.76002089E+03  d E =-.205644E-91
  in kB      -2.48688     0.49264    -0.93538     0.44437     3.17520    -0.89342
  largest force 19.7 meV/Å
point 4
DAV:   8    -0.760021486351E+03    0.30096E-06   -0.21006E-05  5248   0.216E-02
   1 F= -.76002149E+03 E0= -.76002149E+03  d E =-.136953E-84
  in kB      -2.66790     0.37999    -1.08143     0.38823     3.28334    -0.87452
  largest force 6.9 meV/Å
point 5
DAV:  14    -0.760021440454E+03   -0.22606E-07   -0.21213E-07  2512   0.279E-03
   1 F= -.76002144E+03 E0= -.76002144E+03  d E =-.578720E-79
  in kB      -2.69017     0.33714    -1.19885     0.42417     3.21425    -0.82344
  largest force 4.2 meV/Å
point 6
DAV:  14    -0.760021494979E+03   -0.20518E-07   -0.20520E-07  2368   0.254E-03
   1 F= -.76002149E+03 E0= -.76002149E+03  d E =-.138486E-75
  in kB      -2.70232     0.34723    -1.13311     0.41432     3.19240    -0.83860
  largest force 2.1 meV/Å
point 7
DAV:  14    -0.760021512447E+03   -0.66429E-08   -0.12313E-07  2424   0.205E-03
   1 F= -.76002151E+03 E0= -.76002151E+03  d E =-.231174E-72
  in kB      -2.74333     0.33067    -1.08566     0.39168     3.17207    -0.84659
  largest force 1.5 meV/Å
point 8
DAV:  14    -0.760021512647E+03   -0.40112E-07   -0.48659E-08  2368   0.140E-03
   1 F= -.76002151E+03 E0= -.76002151E+03  d E =-.476039E-70
  in kB      -2.74285     0.33246    -1.08222     0.39109     3.17208    -0.84694
  largest force 2.7 meV/Å
```

The last point's cell, positions and forces are:

```
  volume of cell :      929.42
      direct lattice vectors                 reciprocal lattice vectors
     7.571852000 -0.000634100  0.000254800     0.132067929 -0.006881148 -0.012452470
     0.533446800 10.380008700 -0.078310800     0.000008278  0.096290623 -0.006360260
     1.155102800  0.780603800 11.819388900    -0.000002792  0.000638134  0.084564871

 POSITION                                       TOTAL-FORCE (eV/Angst)
 -----------------------------------------------------------------------------------
      4.88821      9.58028      8.32700         0.000062     -0.000343      0.000351
      4.15577      3.97024      2.59792         0.000174      0.000369      0.000423
      1.96328      5.02467      3.29627         0.000285      0.000043      0.000124
      2.77946     10.65736      9.20784        -0.000768     -0.000551     -0.000214
      7.43800      1.53817      7.89058         0.000308     -0.000152     -0.001204
      2.34850      2.24006      2.13874        -0.000163      0.000447      0.000267
      6.70690      2.56840      3.77533         0.000383      0.000091      0.001260
      4.10306      1.96096      9.70845         0.000314     -0.000140     -0.000511
      3.35843     10.69959      6.72520         0.000895      0.000803     -0.000320
      4.64346      2.19213      0.94203        -0.000318     -0.000212     -0.000317
      3.39356      4.00190      5.03595        -0.000297     -0.000607      0.000445
      1.83989      2.09285     10.93656         0.000688      0.000007      0.000076
      2.09072      2.65062      8.45779        -0.000203      0.000019     -0.000269
      1.75625      7.42457      2.55228         0.000484      0.000505      0.000278
      7.16670      8.44383      3.32635         0.000419      0.000120      0.000029
      7.46913      3.66676      9.14419        -0.000464     -0.000465     -0.000266
      4.93626      5.09025      7.97163        -0.000419     -0.000293     -0.001251
      7.54098      5.67148      2.00606        -0.000105      0.000346      0.000395
      4.21201      6.11612      3.79795         0.000363      0.000191      0.000477
      1.73838      5.38363      9.58075        -0.000217      0.000003     -0.000019
      8.24942      3.69323      6.71406         0.000464      0.000241     -0.000460
      2.27355      5.69906      0.85319        -0.000099      0.000223     -0.000500
      1.09574      7.41560      5.02197        -0.000545     -0.000552      0.000560
      7.08475      5.38052     10.88892         0.000076      0.000159      0.000011
      7.24852      6.07164      8.42966        -0.000475     -0.000272      0.000272
      6.47308      0.44442      2.55780         0.000130      0.000097      0.000023
      4.37777      1.58852      3.40449         0.000337     -0.000026     -0.000036
      5.12619      7.21567      9.20258        -0.000396     -0.000420     -0.000347
      2.59278      8.54443      7.92606        -0.000510     -0.000178     -0.001143
      5.12544      9.14999      2.12357        -0.000291      0.000116      0.000789
      1.83169      9.56309      3.80069        -0.000307      0.000334      0.001068
      6.97311      8.93647      9.49169        -0.000176     -0.000518     -0.000001
      5.82617      7.18717      6.74968         0.000663      0.001145     -0.000352
      7.35457      9.00620      0.83923        -0.000866      0.000029      0.000448
      5.87457      0.47105      5.03686        -0.000784     -0.000631      0.000831
      4.76369      9.05004     10.82223         0.000603     -0.000200     -0.000421
      3.34288      9.83086      7.93277         0.000381      0.000512      0.000960
      3.81983      2.45542      2.15124        -0.000099      0.000375      0.000239
      3.48242      4.82139      3.80000        -0.000069     -0.000417     -0.000983
      2.62081      1.78900      9.71002        -0.000166     -0.000417      0.000370
      8.15008      2.84319      7.92528        -0.000196      0.000223      0.000978
      1.43226      5.91996      2.05939        -0.000288      0.000626      0.000396
      1.13068      8.24993      3.79454         0.000239     -0.000206     -0.001107
      7.83730      5.16177      9.62628         0.000234     -0.000493      0.000002
      5.72646      6.35336      7.97249         0.000559      0.000670      0.001200
      6.60441      9.31466      2.08335         0.000244      0.000657     -0.000325
      5.91899      1.30951      3.80831        -0.000109     -0.000249     -0.001052
      5.50185      8.74297      9.57059         0.000195     -0.000023      0.000229
      7.38461      3.03614      1.09310        -0.000078     -0.000320     -0.000325
      1.62414      1.78204      4.80981         0.000212      0.000204      0.000278
      2.44391      5.91558      6.93690        -0.000127     -0.000252      0.000041
      7.66427      9.35124      6.86925        -0.000287     -0.000117     -0.000464
      6.65409      1.16037     10.74770         0.000351      0.000423      0.001049
      5.02791      6.49437      0.96703        -0.000858     -0.000327     -0.000392
      6.78175      5.20663      4.80156         0.000269      0.000836      0.000675
      2.59549      9.94770      1.01252         0.000168      0.000277     -0.001607
      4.83180      2.40994      6.97255         0.000330      0.001290     -0.000307
      4.30706      4.56963     10.72382         0.000683     -0.001845      0.001884
      1.95854      7.98856     10.62885        -0.000426     -0.001204     -0.002265
      4.39128      8.71700      4.78812        -0.000405      0.000049      0.000028
 -----------------------------------------------------------------------------------
    total drift:                                0.001714     -0.001953      0.005063
```

Strain 5 is ε₅ = 1.5%.

```
point 1
DAV:  14    -0.759983221310E+03    0.22421E-06   -0.42530E-06  3592   0.151E-02
   1 F= -.75998322E+03 E0= -.75998322E+03  d E =-.527560E-11
  in kB      -3.01726    -1.86651     3.95999     0.67769     3.92510   -11.95518
  largest force 598.9 meV/Å
point 2
DAV:  12    -0.760023772426E+03   -0.74213E-06   -0.20243E-05  5016   0.155E-02
   1 F= -.76002377E+03 E0= -.76002377E+03  d E =-.541291E-81
  in kB      -3.07859    -1.36700    -2.12059     0.63014     0.75073    -2.16149
  largest force 21.0 meV/Å
point 3
DAV:  10    -0.760023809843E+03   -0.23437E-05   -0.27073E-05  5328   0.174E-02
   1 F= -.76002381E+03 E0= -.76002381E+03  d E =-.199449E-76
  in kB      -3.07996    -1.34653    -1.95745     0.62881     0.75498    -2.44318
  largest force 19.7 meV/Å
point 4
DAV:  10    -0.760024511555E+03   -0.67487E-06   -0.84975E-06  3576   0.129E-02
   1 F= -.76002451E+03 E0= -.76002451E+03  d E =-.280237E-75
  in kB      -2.98059    -1.31363    -2.02423     0.68608     0.83402    -2.55459
  largest force 5.7 meV/Å
point 5
DAV:  14    -0.760024493492E+03   -0.12536E-07   -0.26762E-07  2560   0.323E-03
   1 F= -.76002449E+03 E0= -.76002449E+03  d E =-.198526E-74
  in kB      -3.01946    -1.30428    -2.04407     0.66371     0.79495    -2.45241
  largest force 4.8 meV/Å
point 6
DAV:  14    -0.760024541322E+03   -0.82946E-08   -0.13040E-07  2376   0.224E-03
   1 F= -.76002454E+03 E0= -.76002454E+03  d E =-.243679E-73
  in kB      -3.00920    -1.31088    -2.05070     0.66530     0.81179    -2.45369
  largest force 2.4 meV/Å
point 7
DAV:  14    -0.760024541415E+03    0.43074E-08   -0.13901E-08  2368   0.702E-04
   1 F= -.76002454E+03 E0= -.76002454E+03  d E =-.104856E-72
  in kB      -3.01104    -1.31343    -2.05225     0.66488     0.81183    -2.45376
  largest force 2.4 meV/Å
```

The last point's cell, positions and forces are:

```
  volume of cell :      929.42
      direct lattice vectors                 reciprocal lattice vectors
     7.571853900 -0.000632200  0.057039000     0.132168369 -0.006787754 -0.013392124
     0.533443300 10.380005200  0.003540100     0.000061399  0.096338326 -0.007082900
     1.243797100  0.869298100 11.834571900    -0.000637029  0.000003897  0.084564863

 POSITION                                       TOTAL-FORCE (eV/Angst)
 -----------------------------------------------------------------------------------
      4.95335      9.65410      8.43086         0.000204     -0.000262      0.000274
      4.18170      3.98310      2.64882        -0.000326     -0.000450     -0.000148
      1.99373      5.04142      3.35572         0.000387     -0.000096     -0.000030
      2.84487     10.73376      9.30832         0.000399      0.000070      0.000338
      7.51182      1.60891      7.96517        -0.000163     -0.000509      0.000414
      2.36987      2.25887      2.18145        -0.000642     -0.000033      0.000217
      6.72095      2.58219      3.84700         0.000428      0.000396      0.000020
      4.16997      2.03266      9.74099        -0.000446      0.000051      0.000053
      3.42996     10.77982      6.82617        -0.000185     -0.000030      0.000657
      4.66576      2.20004      0.99244        -0.000717     -0.000113      0.000091
      3.42970      4.01276      5.09007         0.001262      0.001290     -0.000580
      1.90544      2.16609     10.96308         0.000339     -0.000269      0.000970
      2.15834      2.72961      8.48587        -0.000211     -0.000014      0.000381
      1.78262      7.44405      2.62258        -0.000422     -0.000619     -0.000210
      7.18998      8.45735      3.45155         0.000320      0.000351      0.000141
      7.53209      3.73669      9.22998         0.000179      0.000561     -0.000029
      4.99567      5.16255      8.06001        -0.000634     -0.000141     -0.000362
      7.57574      5.68799      2.10938        -0.000509     -0.000296      0.000176
      4.24466      6.12895      3.85746         0.000619      0.000577     -0.001308
      1.79463      5.45655      9.62883         0.000067      0.000060      0.000385
      8.31153      3.77145      6.80011        -0.000900     -0.000199      0.000592
      2.31447      5.72614      0.91672        -0.000778      0.000401     -0.000023
      1.12253      7.43032      5.09224         0.000461     -0.000052     -0.000504
      7.13361      5.44714     10.97849        -0.000075     -0.001323     -0.000424
      7.30737      6.14407      8.52251        -0.000113     -0.000076      0.000459
      6.49625      0.46246      2.61367        -0.000438      0.000179     -0.000405
      4.39546      1.60032      3.45464         0.000126      0.000074      0.000150
      5.18495      7.28670      9.29810        -0.000124      0.000097      0.000177
      2.65757      8.62328      8.01743        -0.000486     -0.000373     -0.000223
      5.15426      9.16702      2.23536         0.000155      0.000029     -0.000314
      1.84949      9.58297      3.87968         0.000255      0.000239     -0.000298
      7.02989      9.00586      9.61450        -0.000061     -0.000313      0.000717
      5.88280      7.26193      6.84393        -0.000040      0.000024      0.000346
      7.39124      9.03075      0.96795        -0.000006     -0.000067     -0.000266
      5.88586      0.47664      5.09014         0.000850      0.000723     -0.000846
      4.80958      9.11637     10.92292        -0.000717     -0.000710     -0.000013
      3.40916      9.90921      8.03240        -0.000080     -0.000156     -0.000333
      3.84214      2.46907      2.20034         0.000151     -0.000226      0.000633
      3.51453      4.83450      3.85536        -0.000053     -0.000084      0.000710
      2.68705      1.86421      9.73664         0.000031      0.000133     -0.000560
      8.21636      2.91803      8.00898         0.000246     -0.000202     -0.000566
      1.46636      5.94001      2.11935         0.000163     -0.000170      0.000801
      1.15464      8.26635      3.86606         0.000012      0.000222      0.000623
      7.89395      5.23241      9.71937         0.000312      0.000525     -0.000741
      5.78498      6.42637      8.06568        -0.000103     -0.000521      0.000012
      6.63381      9.33333      2.20894        -0.000088      0.000247      0.000461
      5.93523      1.32124      3.86565        -0.000115     -0.000246      0.000615
      5.55797      8.81288      9.67610         0.000675      0.000247     -0.000416
      7.39685      3.04944      1.16442        -0.000402      0.000850     -0.001320
      1.64155      1.81595      4.84073        -0.001185      0.000831      0.000452
      2.50853      5.97074      6.99167         0.002423     -0.000116     -0.000263
      7.73153      9.40658      6.99735         0.001157     -0.000235     -0.000743
      6.72355      1.22757     10.81028         0.000265     -0.000133      0.000175
      5.06302      6.51644      1.04302         0.000947      0.000237     -0.000627
      6.80097      5.23527      4.89821        -0.000328     -0.000021     -0.000013
      2.62204      9.97032      1.10155         0.000625      0.000271      0.000302
      4.89953      2.46909      7.01827        -0.000852     -0.000496      0.000672
      4.37779      4.64120     10.80352        -0.000231      0.000347      0.000089
      2.04196      8.05663     10.71480        -0.001473     -0.000319      0.000111
      4.41107      8.74388      4.89258        -0.000154     -0.000162     -0.000648
 -----------------------------------------------------------------------------------
    total drift:                                0.001066      0.000165      0.006124
```

Strain 5 reversed is ε₅ = −1.5%.

```
point 1
DAV:  14    -0.759983882691E+03   -0.21506E-05   -0.10991E-05  4168   0.203E-02
   1 F= -.75998388E+03 E0= -.75998388E+03  d E =-.102976-110
  in kB       0.08285    -1.23435    -6.65510    -0.92160    -3.88461    11.84801
  largest force 560.9 meV/Å
point 2
DAV:  13    -0.760024006426E+03    0.67038E-06   -0.42456E-06  3240   0.121E-02
   1 F= -.76002401E+03 E0= -.76002401E+03  d E =-.260453E-89
  in kB       0.18175    -2.05734    -0.71241    -0.70852    -0.70552     1.96655
  largest force 23.3 meV/Å
point 3
DAV:  10    -0.760024524564E+03   -0.85605E-06   -0.94422E-06  3936   0.130E-02
   1 F= -.76002452E+03 E0= -.76002452E+03  d E =-.749775E-85
  in kB      -0.11641    -1.84033    -0.90303    -0.68630    -0.84029     2.33633
  largest force 10.5 meV/Å
point 4
DAV:   8    -0.760024610082E+03    0.32353E-06   -0.64993E-06  3464   0.137E-02
   1 F= -.76002461E+03 E0= -.76002461E+03  d E =-.636540E-81
  in kB      -0.13847    -1.88371    -1.04136    -0.69195    -0.82375     2.49297
  largest force 4.0 meV/Å
point 5
DAV:  14    -0.760024258776E+03   -0.18103E-07   -0.32231E-07  2616   0.361E-03
   1 F= -.76002426E+03 E0= -.76002426E+03  d E =-.705640E-78
  in kB      -0.12489    -1.98437    -1.14187    -0.71773    -0.81296     2.60869
  largest force 12.4 meV/Å
point 6
DAV:  14    -0.760024599021E+03   -0.29489E-07   -0.29528E-07  2560   0.318E-03
   1 F= -.76002460E+03 E0= -.76002460E+03  d E =-.996251E-74
  in kB      -0.09001    -1.91880    -1.03306    -0.69663    -0.82941     2.48870
  largest force 3.2 meV/Å
point 7
DAV:  14    -0.760024617484E+03   -0.41036E-08   -0.66407E-08  2368   0.152E-03
   1 F= -.76002462E+03 E0= -.76002462E+03  d E =-.499073E-71
  in kB      -0.07788    -1.91398    -1.03289    -0.69319    -0.82615     2.47492
  largest force 1.8 meV/Å
point 8
DAV:  14    -0.760024617516E+03   -0.17462E-09   -0.84665E-09  2320   0.509E-04
   1 F= -.76002462E+03 E0= -.76002462E+03  d E =-.903963E-69
  in kB      -0.07828    -1.91424    -1.03267    -0.69342    -0.82629     2.47479
  largest force 1.7 meV/Å
```

The last point's cell, positions and forces are:

```
  volume of cell :      929.42
      direct lattice vectors                 reciprocal lattice vectors
     7.571850100 -0.000632200 -0.056538800     0.131982347 -0.006787755 -0.011410994
     0.533450300 10.380005200 -0.004461700    -0.000044843  0.096338326 -0.007082776
     1.066408500  0.869298100 11.817245300     0.000631444  0.000003898  0.084564821

 POSITION                                       TOTAL-FORCE (eV/Angst)
 -----------------------------------------------------------------------------------
      4.83814      9.66288      8.35448        -0.000518     -0.000314      0.000342
      4.11008      3.98477      2.60584         0.000055      0.000722     -0.000026
      1.92286      5.03147      3.33161         0.000157      0.000237      0.000083
      2.73565     10.73281      9.25943        -0.000364     -0.000637     -0.000074
      7.38681      1.60948      7.85361         0.000193      0.000253     -0.000782
      2.30916      2.25351      2.12048         0.000181      0.000416     -0.000485
      6.66238      2.58765      3.73602         0.000407     -0.000528      0.000367
      4.04536      2.04589      9.71219        -0.000134     -0.000328     -0.000121
      3.28912     10.77327      6.76940         0.000413     -0.000372      0.001080
      4.60866      2.22452      0.93053        -0.000214      0.000567      0.000143
      3.37164      4.00932      5.05213         0.000082     -0.000073     -0.000437
      1.77269      2.15574     10.92479         0.000648     -0.000110     -0.000253
      2.04009      2.73128      8.45314         0.000216      0.000005      0.000081
      1.71682      7.43843      2.61085        -0.000011      0.000501     -0.000121
      7.13256      8.45379      3.35066         0.000060     -0.000149     -0.000114
      7.42106      3.74070      9.10350         0.000111     -0.000255     -0.000239
      4.88814      5.16518      7.97517        -0.000390      0.000228     -0.000427
      7.50510      5.68791      1.98743        -0.000583      0.000349      0.000335
      4.17195      6.12946      3.81148         0.000124      0.000050      0.000521
      1.68748      5.45602      9.61886         0.000452     -0.000223     -0.000169
      8.18342      3.76548      6.66632         0.000081      0.000627      0.000143
      2.24031      5.72693      0.89628        -0.000870      0.000113      0.000565
      1.08078      7.43589      5.08750         0.000416      0.000263     -0.000591
      7.03226      5.43697     10.86808         0.000829     -0.000465     -0.000201
      7.20086      6.15280      8.41704        -0.000159     -0.000282      0.000083
      6.42829      0.45938      2.52218        -0.000103      0.000034      0.000157
      4.33545      1.59554      3.38441         0.000276      0.000662     -0.000396
      5.08274      7.29123      9.20666        -0.000150     -0.000648     -0.000041
      2.54271      8.61786      7.98154        -0.000406      0.000217     -0.000449
      5.09519      9.15225      2.14193        -0.000433      0.000039      0.000095
      1.79749      9.58220      3.85060         0.000058     -0.000052      0.000005
      6.92113      9.01784      9.51784         0.000033     -0.000355     -0.000018
      5.76823      7.26318      6.74772         0.000004      0.000156      0.000885
      7.33313      9.03140      0.86892        -0.000653      0.000220      0.000343
      5.84715      0.48936      5.00642        -0.000685      0.000176     -0.000456
      4.70646      9.11114     10.84310         0.000513     -0.000376     -0.000036
      3.28765      9.90745      7.97880        -0.000460      0.000648     -0.000606
      3.77962      2.47429      2.13952        -0.000198      0.000120     -0.000835
      3.44765      4.83209      3.81691         0.000501     -0.000422     -0.000060
      2.56462      1.86313      9.70258         0.000498      0.000010      0.000957
      8.09401      2.91721      7.87930        -0.000448      0.000261      0.000041
      1.39551      5.93893      2.10145        -0.000016      0.000042     -0.000725
      1.10202      8.26609      3.85695         0.000492     -0.000303     -0.000254
      7.78670      5.22975      9.60449         0.000121      0.000072      0.000790
      5.67524      6.43009      7.97193        -0.000219      0.000651     -0.000066
      6.57274      9.32836      2.10928        -0.000216      0.000128     -0.000921
      5.88108      1.32450      3.77540         0.000456     -0.000452      0.000564
      5.45040      8.81653      9.59201         0.000250      0.000018      0.000921
      7.37527      3.03340      1.05987        -0.000947     -0.000359     -0.001402
      1.57185      1.82424      4.79956        -0.001568      0.000241      0.000128
      2.40481      5.95829      6.96810         0.000060     -0.000980      0.000983
      7.62869      9.39964      6.88967         0.001149     -0.000730      0.000662
      6.57811      1.25955     10.71434        -0.000192      0.000230      0.000148
      5.00835      6.47823      0.97151        -0.000176      0.000115      0.000194
      6.73379      5.25361      4.78077         0.000017      0.000063     -0.000281
      2.58704      9.93021      1.05885        -0.000252      0.000294     -0.000107
      4.78604      2.45433      6.95479         0.000666      0.000883     -0.000021
      4.22859      4.66116     10.72198         0.000581     -0.000581     -0.000180
      1.87296      8.07851     10.67178         0.000690     -0.000306     -0.000326
      4.34931      8.75849      4.81696        -0.000424     -0.000308      0.000606
 -----------------------------------------------------------------------------------
    total drift:                                0.002629      0.000636      0.001065
```

Strain 6 is ε₆ = 1.5%.

```
point 1
DAV:  18    -0.759991088927E+03   -0.15621E-05   -0.40471E-06  3400   0.127E-02
   1 F= -.75999109E+03 E0= -.75999109E+03  d E =-.460908E-86
  in kB      -2.87895    -7.72025     2.31211   -10.16612    -0.17566     0.83109
  largest force 535.0 meV/Å
point 2
DAV:  12    -0.760023364280E+03   -0.93602E-06   -0.24928E-05  5368   0.227E-02
   1 F= -.76002336E+03 E0= -.76002336E+03  d E =-.194886E-86
  in kB      -0.68781    -0.32247    -1.87736    -2.32958    -0.45498     0.74051
  largest force 23.7 meV/Å
point 3
DAV:   9    -0.760023713462E+03    0.13606E-05   -0.81003E-06  3840   0.168E-02
   1 F= -.76002371E+03 E0= -.76002371E+03  d E =-.999742E-81
  in kB      -0.60769    -0.46554    -1.78316    -2.59778    -0.40168     0.67063
  largest force 8.7 meV/Å
point 4
DAV:   8    -0.760023722007E+03   -0.45875E-06   -0.74276E-06  3712   0.145E-02
   1 F= -.76002372E+03 E0= -.76002372E+03  d E =-.142497E-76
  in kB      -0.59863    -0.54298    -1.73656    -2.70670    -0.37870     0.68299
  largest force 5.8 meV/Å
point 5
DAV:  14    -0.760023744412E+03   -0.24156E-07   -0.24070E-07  2376   0.288E-03
   1 F= -.76002374E+03 E0= -.76002374E+03  d E =-.523029E-74
  in kB      -0.66332    -0.55734    -1.75184    -2.67618    -0.39691     0.69508
  largest force 2.6 meV/Å
point 6
DAV:  14    -0.760023771742E+03   -0.85056E-08   -0.12283E-07  2368   0.207E-03
   1 F= -.76002377E+03 E0= -.76002377E+03  d E =-.298827E-72
  in kB      -0.67142    -0.52627    -1.76940    -2.63523    -0.40698     0.69578
  largest force 2.9 meV/Å
point 7
DAV:  14    -0.760023771780E+03   -0.24665E-08   -0.16546E-08  2368   0.708E-04
   1 F= -.76002377E+03 E0= -.76002377E+03  d E =-.286444E-71
  in kB      -0.66991    -0.52444    -1.76864    -2.63510    -0.40689     0.69597
  largest force 2.9 meV/Å
```

The last point's cell, positions and forces are:

```
  volume of cell :      929.42
      direct lattice vectors                 reciprocal lattice vectors
     7.571847300  0.056156700  0.000250100     0.132126268 -0.007778701 -0.012400861
     0.611296800 10.384006100 -0.000460800    -0.000714300  0.096343682 -0.007082440
     1.161622500  0.877961400 11.825908600    -0.000002822  0.000003919  0.084560085

 POSITION                                       TOTAL-FORCE (eV/Angst)
 -----------------------------------------------------------------------------------
      4.97024      9.69589      8.39624         0.000281      0.000036      0.000289
      4.17561      4.01241      2.62799         0.000005     -0.000819      0.000083
      1.99145      5.05072      3.34644        -0.000527     -0.001393     -0.000176
      2.86545     10.75651      9.28462        -0.000310      0.000759      0.001091
      7.46909      1.67432      7.90721        -0.000704     -0.001709      0.000228
      2.35821      2.29308      2.13912         0.000231     -0.001124      0.000725
      6.70017      2.62764      3.79307         0.001073      0.002438     -0.001171
      4.11690      2.04773      9.74199        -0.001548      0.000419     -0.000319
      3.43855     10.80643      6.79536         0.000979     -0.000170      0.000037
      4.65889      2.24709      0.95582        -0.001467      0.000434      0.000180
      3.42933      4.02395      5.07439        -0.000626      0.000289     -0.000311
      1.84309      2.17782     10.94744         0.001144     -0.000273      0.000010
      2.11924      2.74364      8.47135         0.000231      0.000444      0.000092
      1.80859      7.44811      2.61270         0.000617     -0.001526     -0.000784
      7.22540      8.51020      3.40046         0.000168     -0.000822     -0.000232
      7.50142      3.80072      9.17024        -0.000006      0.000566      0.001173
      4.99756      5.21677      7.99350        -0.001022     -0.000200     -0.000437
      7.58404      5.76289      2.03953         0.000211     -0.001121      0.001043
      4.23862      6.14906      3.85151         0.000873      0.001120      0.000293
      1.78168      5.44816      9.63620        -0.001474      0.001191     -0.000424
      8.26940      3.83280      6.73259         0.000227      0.000623     -0.000219
      2.32418      5.72871      0.90491        -0.002108      0.000714      0.001291
      1.16360      7.43294      5.09026        -0.000329      0.000631     -0.001021
      7.11857      5.50738     10.92551         0.002211     -0.001292     -0.000474
      7.30731      6.20411      8.46769         0.000622      0.000535      0.000295
      6.47067      0.50492      2.56603         0.000092     -0.000661     -0.001206
      4.37611      1.63077      3.41524        -0.000911     -0.000227     -0.000205
      5.18865      7.33032      9.25006         0.000243      0.000931      0.000228
      2.67729      8.64884      7.99084        -0.000715     -0.000936      0.000188
      5.19951      9.21780      2.17391         0.000737     -0.001771     -0.000339
      1.88791      9.58410      3.87069         0.001311      0.001602     -0.000902
      7.04004      9.04517      9.58092        -0.000504      0.000712     -0.000572
      5.88840      7.32405      6.79284        -0.000982     -0.000771     -0.000212
      7.44248      9.08057      0.91534        -0.000168      0.001476      0.000246
      5.87535      0.52643      5.05011         0.000021     -0.000411     -0.000746
      4.81686      9.14773     10.88802         0.001098      0.000074      0.000478
      3.42356      9.93783      8.00296        -0.000230      0.000905     -0.000040
      3.83019      2.50473      2.16309        -0.000602      0.000800     -0.000083
      3.51307      4.85219      3.84361        -0.000960     -0.001457      0.000884
      2.63484      1.87859      9.72686         0.000200     -0.000818      0.000263
      8.17565      2.98258      7.94380         0.000217      0.000656     -0.000911
      1.47579      5.94952      2.10618        -0.000323     -0.000006     -0.000551
      1.19210      8.26788      3.86338         0.000030     -0.001380      0.001448
      7.87938      5.28912      9.66751         0.000733     -0.000351      0.000093
      5.78518      6.48117      8.00956         0.000624      0.001462     -0.000403
      6.67868      9.38296      2.15243        -0.000718      0.000854     -0.000843
      5.91866      1.36395      3.82085        -0.001173     -0.001187      0.000893
      5.56759      8.85133      9.64136         0.000571     -0.001235      0.000040
      7.39736      3.10612      1.11250         0.000938     -0.000434     -0.000631
      1.62205      1.83455      4.81326         0.000112      0.000520     -0.000524
      2.49613      5.97443      6.98894        -0.000050     -0.000363      0.001108
      7.74996      9.45950      6.95283         0.000214     -0.000344      0.000634
      6.66752      1.28588     10.75372         0.000312     -0.000059     -0.000045
      5.06957      6.54217      1.02131        -0.000574      0.000601      0.000682
      6.81187      5.30218      4.83203        -0.000721      0.000340     -0.000971
      2.67131      9.97848      1.08922        -0.000262      0.000556      0.000976
      4.85654      2.49337      6.99124         0.000021     -0.000008      0.000864
      4.34620      4.67950     10.75160         0.001804      0.000780     -0.001302
      2.02144      8.07871     10.68957         0.001305     -0.000289     -0.000482
      4.45150      8.79032      4.85224        -0.000440      0.000685      0.000679
 -----------------------------------------------------------------------------------
    total drift:                                0.000683      0.001771      0.007595
```

Strain 6 reversed is ε₆ = −1.5%.

```
point 1
DAV:  15    -0.759990991169E+03    0.30159E-07   -0.55254E-06  3488   0.147E-02
   1 F= -.75999099E+03 E0= -.75999099E+03  d E =-.564673E-14
  in kB      -0.16978     4.81596    -5.35113    10.30587     0.21463    -0.76334
  largest force 567.9 meV/Å
point 2
DAV:  13    -0.760023589413E+03   -0.42462E-06   -0.30681E-06  3128   0.157E-02
   1 F= -.76002359E+03 E0= -.76002359E+03  d E =-.300799E-80
  in kB      -2.56840    -2.46378    -1.22086     2.32467     0.47507    -0.61826
  largest force 22.6 meV/Å
point 3
DAV:  11    -0.760023141482E+03    0.13174E-05   -0.23471E-06  3136   0.137E-02
   1 F= -.76002314E+03 E0= -.76002314E+03  d E =-.384971E-69
  in kB      -2.47903    -2.90042    -1.56918     2.63204     0.36650    -0.61830
  largest force 29.5 meV/Å
point 4
DAV:  11    -0.760024217051E+03    0.13674E-05   -0.26338E-06  3080   0.156E-02
   1 F= -.76002422E+03 E0= -.76002422E+03  d E =-.798609E-67
  in kB      -2.64882    -2.67676    -1.42260     2.72047     0.40560    -0.74258
  largest force 4.4 meV/Å
point 5
DAV:  14    -0.760024285300E+03   -0.18976E-07   -0.20640E-07  2440   0.268E-03
   1 F= -.76002429E+03 E0= -.76002429E+03  d E =-.334529E-65
  in kB      -2.60178    -2.66974    -1.43249     2.64370     0.38481    -0.68204
  largest force 2.3 meV/Å
point 6
DAV:  14    -0.760024285422E+03   -0.31141E-08   -0.29174E-08  2368   0.878E-04
   1 F= -.76002429E+03 E0= -.76002429E+03  d E =-.167571E-64
  in kB      -2.60101    -2.67000    -1.43289     2.64327     0.38401    -0.68112
  largest force 2.1 meV/Å
```

The last point's cell, positions and forces are:

```
  volume of cell :      929.42
      direct lattice vectors                 reciprocal lattice vectors
     7.571856700 -0.057421100  0.000250100     0.132024448 -0.005797572 -0.012400862
     0.455596800 10.376004300 -0.000460800     0.000730856  0.096343807 -0.007082440
     1.148583100  0.860634800 11.825908600    -0.000002764  0.000003877  0.084560085

 POSITION                                       TOTAL-FORCE (eV/Angst)
 -----------------------------------------------------------------------------------
      4.82094      9.61908      8.38993         0.000377      0.000446     -0.000113
      4.11680      3.95642      2.62453         0.000168      0.000002     -0.000543
      1.92660      5.02423      3.33946         0.000275      0.000210     -0.000212
      2.71434     10.70886      9.28211         0.000244      0.000076      0.000395
      7.43033      1.54465      7.90932         0.000620     -0.000105      0.001232
      2.32167      2.22004      2.16095        -0.000221     -0.000356     -0.000031
      6.68475      2.54200      3.79169        -0.001615     -0.000109     -0.000227
      4.09872      2.02781      9.71293         0.000145     -0.000280      0.000093
      3.28400     10.74796      6.79987        -0.000205      0.000186      0.000479
      4.61703      2.17716      0.96646         0.000003      0.000294     -0.000182
      3.37412      4.00051      5.06621         0.000570     -0.000161     -0.000303
      1.83500      2.14173     10.94118        -0.000045     -0.000497     -0.000514
      2.08021      2.71645      8.46897         0.000605      0.000173     -0.000541
      1.68966      7.43614      2.62107         0.000481     -0.000233     -0.000619
      7.09579      8.40197      3.40181        -0.000507      0.000166      0.000606
      7.45243      3.67607      9.16304        -0.000057      0.000520     -0.000055
      4.88606      5.10918      8.04255         0.000359      0.000532     -0.000821
      7.49767      5.61325      2.05552         0.001043      0.001557      0.000159
      4.18058      6.11040      3.81433        -0.001074     -0.000126      0.000584
      1.70008      5.46442      9.61297        -0.000300     -0.000350      0.000225
      8.22878      3.70509      6.73434        -0.000225     -0.000292     -0.000002
      2.23166      5.72848      0.90695        -0.000914      0.000532      0.001533
      1.03754      7.43279      5.08964        -0.000099      0.000247      0.000600
      7.04664      5.37499     10.92167        -0.000454     -0.000526      0.000327
      7.20033      6.09196      8.47282        -0.000299     -0.000293     -0.000121
      6.45424      0.41773      2.57031        -0.000384     -0.000484     -0.000138
      4.35542      1.56696      3.42359        -0.000340     -0.000711      0.000369
      5.07717      7.24544      9.25535        -0.000266      0.000108     -0.000417
      2.52188      8.59310      8.00429         0.000505     -0.000098      0.000256
      5.04900      9.10395      2.20329        -0.000270      0.000156     -0.000502
      1.75794      9.58146      3.86222         0.000335     -0.000098     -0.001969
      6.90869      8.97600      9.55570         0.000031      0.000076      0.000208
      5.76161      7.19953      6.79979         0.000207      0.000318      0.001309
      7.28065      8.98221      0.92153         0.000093      0.000254      0.000388
      5.85629      0.43985      5.04696         0.000710     -0.000137      0.000296
      4.69439      9.07706     10.87837        -0.000169     -0.000414      0.000030
      3.27370      9.87870      8.00698        -0.000161      0.000240     -0.000408
      3.79248      2.43920      2.17562         0.000831      0.000598      0.000034
      3.45080      4.81603      3.82654         0.001238      0.000624     -0.000878
      2.61707      1.84681      9.71309        -0.000862     -0.000140      0.000115
      8.13628      2.85282      7.94436         0.000260      0.000548     -0.001515
      1.38666      5.93134      2.11356         0.000043     -0.000421     -0.000672
      1.06302      8.26516      3.86048        -0.000847     -0.000843      0.000937
      7.80103      5.17237      9.65707        -0.000287     -0.000221      0.000077
      5.67435      6.37367      8.02894        -0.000483     -0.000631      0.000751
      6.52703      9.27999      2.16590         0.000562      0.000323      0.000022
      5.89787      1.28236      3.82084         0.000684     -0.000058      0.000545
      5.43833      8.77586      9.62836        -0.000054      0.000128     -0.000287
      7.37547      2.97597      1.11098        -0.000256     -0.000011     -0.000485
      1.59138      1.80762      4.82740         0.000093     -0.000085      0.000692
      2.42028      5.95443      6.97028        -0.000959     -0.000153     -0.000112
      7.60917      9.34524      6.93539         0.000159     -0.000036     -0.000300
      6.63303      1.20157     10.77010         0.000370     -0.000380     -0.000091
      5.00407      6.45320      0.99218         0.001777      0.000309     -0.000998
      6.72335      5.18640      4.84753        -0.000044      0.000406      0.000613
      2.53825      9.92146      1.07211         0.000076      0.000067     -0.000231
      4.82992      2.43050      6.98186        -0.000232      0.000001     -0.000112
      4.25745      4.62221     10.77547        -0.000094     -0.000466     -0.000114
      1.89190      8.05729     10.69655        -0.001953     -0.000069      0.000603
      4.30775      8.71125      4.85683         0.000809     -0.000315      0.000042
 -----------------------------------------------------------------------------------
    total drift:                               -0.002613     -0.002112      0.004962
```

### From the stresses to their changes

With a finite basis, VASP's normal stresses carry an offset, which its energies don't, and which falls as one over the volume. It can be read from any strain that changes the volume, provided that both its cells settled and stayed in the same state. Between the two signs, Simpson's rule gives the work per volume as (σ₊ + 4σ₀ + σ₋)·ε/3, and the excess of that over the rise in energy per volume, divided by the change in relative volume, is the offset.

| strain | work (MPa) | rise in energy (MPa) | change in relative volume | offset (GPa) |
| --- | --- | --- | --- | --- |
| 1 | 3.10 | -0.42 | 0.020 | 0.176 |
| 2 | 3.10 | -0.39 | 0.020 | 0.175 |
| 3 | 3.10 | -0.35 | 0.020 | 0.172 |

Their median, 0.175 GPa, times the unstrained volume over the cell's own, is taken off every normal stress from here on. The values span 0.004 GPa. That leaves the unstrained cell with a stress of -0.011 -0.010 -0.016 -0.001 0.000 0.003 GPa.

Strain 1. Less the offset, the relaxed stress is 0.475 0.217 0.249 -0.073 0.091 -0.058 GPa, and the opposite strain's -0.547 -0.245 -0.306 0.086 -0.105 0.071. Half their difference is 0.511 0.231 0.278 -0.079 0.098 -0.064 GPa. From the first points, with the atoms clamped, it is 2.699 0.459 0.577 -0.046 0.103 0.090 GPa. The atoms relaxed away from where the strain put them. Taking half the difference between the two signs, the root mean square and the largest shift of each element are, in mÅ: K 9.2 and 12.5; Tl 7.1 and 8.2; Rb 15.3 and 19.7; P 10.8 and 17.2; O 17.0 and 35.5.

Strain 2. Less the offset, the relaxed stress is 0.212 0.581 0.230 0.112 -0.015 -0.072 GPa, and the opposite strain's -0.251 -0.657 -0.293 -0.136 0.025 0.070. Half their difference is 0.232 0.619 0.262 0.124 -0.020 -0.071 GPa. From the first points, with the atoms clamped, it is 0.460 2.302 0.788 0.123 0.021 0.417 GPa. The atoms relaxed away from where the strain put them. Taking half the difference between the two signs, the root mean square and the largest shift of each element are, in mÅ: K 12.0 and 15.4; Tl 12.4 and 19.2; Rb 10.6 and 18.4; P 8.6 and 12.5; O 15.2 and 31.5.

Strain 3. Less the offset, the relaxed stress is 0.252 0.237 0.490 0.021 0.033 0.013 GPa, and the opposite strain's -0.300 -0.284 -0.545 -0.025 -0.032 -0.008. Half their difference is 0.276 0.260 0.517 0.023 0.033 0.011 GPa. From the first points, with the atoms clamped, it is 0.577 0.788 2.354 -0.238 -0.354 -0.257 GPa. The atoms relaxed away from where the strain put them. Taking half the difference between the two signs, the root mean square and the largest shift of each element are, in mÅ: K 7.6 and 9.7; Tl 5.1 and 7.9; Rb 7.0 and 8.8; P 11.1 and 17.9; O 16.8 and 32.4.

Strain 4. Less the offset, the relaxed stress is -0.140 0.162 0.007 0.311 -0.081 0.039 GPa, and the opposite strain's 0.100 -0.208 -0.066 -0.317 0.085 -0.039. Half their difference is -0.120 0.185 0.037 0.314 -0.083 0.039 GPa. From the first points, with the atoms clamped, it is -0.067 0.186 -0.355 1.515 -0.390 0.019 GPa. The atoms relaxed away from where the strain put them. Taking half the difference between the two signs, the root mean square and the largest shift of each element are, in mÅ: K 15.1 and 18.9; Tl 8.7 and 12.3; Rb 12.1 and 15.6; P 12.3 and 17.9; O 18.0 and 29.2.

Strain 5. Less the offset, the relaxed stress is 0.127 -0.043 0.031 -0.081 0.245 -0.066 GPa, and the opposite strain's -0.167 0.017 -0.071 0.083 -0.247 0.069. Half their difference is 0.147 -0.030 0.051 -0.082 0.246 -0.068 GPa. From the first points, with the atoms clamped, it is 0.155 0.032 -0.531 -0.390 1.190 -0.080 GPa. The atoms relaxed away from where the strain put them. Taking half the difference between the two signs, the root mean square and the largest shift of each element are, in mÅ: K 8.4 and 9.6; Tl 12.2 and 14.5; Rb 20.8 and 27.6; P 12.4 and 19.7; O 17.1 and 31.7.

Strain 6. Less the offset, the relaxed stress is -0.108 -0.122 0.002 0.041 -0.070 0.264 GPa, and the opposite strain's 0.086 0.092 -0.031 -0.038 0.068 -0.264. Half their difference is -0.097 -0.107 0.017 0.040 -0.069 0.264 GPa. From the first points, with the atoms clamped, it is 0.135 0.627 -0.383 0.020 -0.080 1.024 GPa. The atoms relaxed away from where the strain put them. Taking half the difference between the two signs, the root mean square and the largest shift of each element are, in mÅ: K 11.9 and 15.3; Tl 10.6 and 15.7; Rb 16.3 and 22.6; P 8.5 and 16.2; O 15.2 and 34.2.

### Checks

The energies give a second estimate of each strain's stiffness, ε·Cε/|ε|², which owes nothing to the stresses. It can be much noisier, since the number of plane waves changes in steps with the cell, and so is only a check against gross errors. The sag is the work done on a cell, by the trapezoid rule, less its rise in energy, as a mean over the two signs. It is near zero if the response is linear, and large if the atoms or electrons fell into another state.

| strain | stiffness from the stresses (GPa) | from the energies (GPa) | mean sag (meV/atom) | largest shift of an atom (mÅ) | largest stress that the fit misses (GPa) |
| --- | --- | --- | --- | --- | --- |
| 1 | 51.1 | 51.5 | -0.002 | 35.7 | 0.001 |
| 2 | 61.9 | 62.1 | -0.001 | 33.0 | 0.001 |
| 3 | 51.7 | 52.9 | -0.006 | 35.1 | 0.001 |
| 4 | 20.9 | 21.1 | -0.002 | 29.7 | 0.001 |
| 5 | 16.4 | 16.7 | -0.003 | 32.6 | 0.001 |
| 6 | 17.6 | 17.6 | 0.000 | 34.4 | 0.000 |

To test the k-mesh, strain 1's relaxed cells were calculated again on a 3×3×2 mesh, without relaxing further. Less the offset, the stress came out, in GPa, as:

```
strain 1          0.4744 0.2169 0.2491 -0.0734 0.0907 -0.0575
strain 1 reversed -0.5469 -0.2449 -0.3058 0.0858 -0.1048 0.0716
```

Divided by the strain's smallest component, 1%, the change in half their difference moves a constant by at most 0.02 GPa.

To test the strain's size, strain 6 was repeated at half of it.

For ε₆ = 0.75%, the points were:

```
point 1
DAV:  15    -0.760024365754E+03    0.66893E-06   -0.17400E-05  5032   0.204E-02
   1 F= -.76002437E+03 E0= -.76002437E+03  d E =-.115955-103
  in kB      -2.28838    -4.73357     0.34120    -5.12312    -0.09073     0.41179
  largest force 271.3 meV/Å
point 2
DAV:  10    -0.760032467314E+03    0.12407E-05   -0.54640E-06  3640   0.140E-02
   1 F= -.76003247E+03 E0= -.76003247E+03  d E =-.209452E-86
  in kB      -1.20326    -1.05932    -1.75808    -1.18715    -0.21287     0.33637
  largest force 7.3 meV/Å
point 3
DAV:   9    -0.760032526103E+03    0.99270E-06   -0.28236E-06  3064   0.138E-02
   1 F= -.76003253E+03 E0= -.76003253E+03  d E =-.458805E-75
  in kB      -1.09421    -1.03567    -1.79703    -1.24014    -0.17341     0.37015
  largest force 6.2 meV/Å
point 4
DAV:   7    -0.760032574016E+03   -0.10347E-05   -0.10295E-05  4056   0.134E-02
   1 F= -.76003257E+03 E0= -.76003257E+03  d E =-.206180E-72
  in kB      -1.08776    -1.08563    -1.73191    -1.33705    -0.17585     0.36309
  largest force 4.2 meV/Å
point 5
DAV:  14    -0.760032524051E+03   -0.27561E-07   -0.37124E-07  2544   0.376E-03
   1 F= -.76003252E+03 E0= -.76003252E+03  d E =-.605817E-71
  in kB      -1.19183    -1.13843    -1.58617    -1.40502    -0.20951     0.32185
  largest force 3.4 meV/Å
point 6
DAV:  14    -0.760032573073E+03   -0.20853E-07   -0.19226E-07  2368   0.256E-03
   1 F= -.76003257E+03 E0= -.76003257E+03  d E =-.448896E-70
  in kB      -1.19330    -1.11850    -1.61986    -1.36281    -0.20914     0.32737
  largest force 2.8 meV/Å
point 7
DAV:  14    -0.760032489254E+03   -0.17013E-06   -0.11878E-06  2568   0.756E-03
   1 F= -.76003249E+03 E0= -.76003249E+03  d E =-.187530E-69
  in kB      -1.05735    -1.02513    -1.76699    -1.28723    -0.15488     0.36609
  largest force 2.5 meV/Å
point 8
DAV:  14    -0.760032534940E+03   -0.20023E-07   -0.23418E-07  2368   0.275E-03
   1 F= -.76003253E+03 E0= -.76003253E+03  d E =-.281290E-69
  in kB      -1.09157    -1.06268    -1.74779    -1.30749    -0.16487     0.34929
  largest force 3.1 meV/Å
point 9
DAV:  14    -0.760019212307E+03   -0.75379E-07   -0.26240E-06  3136   0.865E-03
   1 F= -.76001921E+03 E0= -.76001921E+03  d E =-.539847E-73
  in kB      -2.11985    -2.05819    -1.30266    -1.85578    -0.42183    -0.04306
  largest force 59.0 meV/Å
point 10
DAV:  14    -0.760032558857E+03    0.17453E-06   -0.17506E-06  3112   0.106E-02
   1 F= -.76003256E+03 E0= -.76003256E+03  d E =-.255854E-69
  in kB      -1.10319    -1.07184    -1.65816    -1.33362    -0.18889     0.31821
  largest force 3.5 meV/Å
point 11
DAV:  14    -0.760032559181E+03   -0.65047E-08   -0.83656E-08  2488   0.175E-03
   1 F= -.76003256E+03 E0= -.76003256E+03  d E =-.378161E-69
  in kB      -1.11971    -1.09219    -1.68109    -1.33232    -0.18736     0.31815
  largest force 2.6 meV/Å
```

For ε₆ = −0.75%, the points were:

```
point 1
DAV:  15    -0.760024447211E+03   -0.29928E-06   -0.28259E-05  6056   0.224E-02
   1 F= -.76002445E+03 E0= -.76002445E+03  d E =-.116998-119
  in kB      -0.94233     1.52182    -3.49677     5.11344     0.10890    -0.39247
  largest force 279.8 meV/Å
point 2
DAV:  10    -0.760032602939E+03   -0.21669E-05   -0.20434E-05  4856   0.158E-02
   1 F= -.76003260E+03 E0= -.76003260E+03  d E =-.217094E-86
  in kB      -2.16154    -2.20831    -1.46538     1.14969     0.23397    -0.33057
  largest force 9.4 meV/Å
point 3
DAV:  10    -0.760031624650E+03   -0.14318E-05   -0.16196E-05  4736   0.137E-02
   1 F= -.76003162E+03 E0= -.76003162E+03  d E =-.208152E-79
  in kB      -2.37785    -2.52035    -1.10358     0.75661     0.18564    -0.42246
  largest force 34.0 meV/Å
point 4
DAV:  10    -0.760032568048E+03   -0.89831E-06   -0.97799E-06  3784   0.113E-02
   1 F= -.76003257E+03 E0= -.76003257E+03  d E =-.707059E-76
  in kB      -2.13372    -2.22372    -1.32347     1.11054     0.18303    -0.38135
  largest force 6.6 meV/Å
point 5
DAV:  14    -0.760032651057E+03   -0.24753E-07   -0.26466E-07  2432   0.291E-03
   1 F= -.76003265E+03 E0= -.76003265E+03  d E =-.609643E-73
  in kB      -2.15400    -2.24233    -1.39050     1.18938     0.17788    -0.37667
  largest force 5.7 meV/Å
point 6
DAV:  14    -0.760032707065E+03   -0.23749E-07   -0.24572E-07  2400   0.279E-03
   1 F= -.76003271E+03 E0= -.76003271E+03  d E =-.535268E-72
  in kB      -2.15090    -2.18241    -1.48317     1.28702     0.20132    -0.35189
  largest force 2.5 meV/Å
point 7
DAV:  14    -0.760032701656E+03   -0.24855E-07   -0.26621E-07  2536   0.325E-03
   1 F= -.76003270E+03 E0= -.76003270E+03  d E =-.126996E-71
  in kB      -2.09773    -2.08706    -1.58727     1.37668     0.24560    -0.32714
  largest force 5.8 meV/Å
point 8
DAV:  14    -0.760032734155E+03   -0.31323E-07   -0.13861E-07  2368   0.243E-03
   1 F= -.76003273E+03 E0= -.76003273E+03  d E =-.383471E-70
  in kB      -2.10061    -2.12923    -1.55155     1.34314     0.21913    -0.33632
  largest force 2.6 meV/Å
point 9
DAV:  14    -0.760032734146E+03   -0.81200E-08   -0.57957E-08  2248   0.157E-03
   1 F= -.76003273E+03 E0= -.76003273E+03  d E =-.277887E-69
  in kB      -2.08041    -2.11062    -1.53099     1.34219     0.21994    -0.33746
  largest force 2.9 meV/Å
```

Less the offset, the relaxed stress is -0.063 -0.065 -0.006 0.019 -0.032 0.133 GPa, and the opposite strain's 0.033 0.036 -0.021 -0.022 0.034 -0.134. Half their difference is -0.048 -0.051 0.008 0.020 -0.033 0.134 GPa. Doubled, that is -0.096 -0.102 0.015 0.041 -0.066 0.267 GPa, against the whole strain's -0.097 -0.107 0.017 0.040 -0.069 0.264. The difference has a part of 0.0014 GPa that is common to the three normal stresses, and at most 0.0041 GPa besides. The first is read as noise in the pressure, which any strain would have, and over a normal strain of 1% it is 0.14 GPa in a constant. The second holds noise as well as any curvature, and over the whole strain's smallest component, 1.5%, it is 0.27 GPa.

### The tensor

A least-squares fit of a tensor with the crystal's symmetry to all these stresses has 15 to spare. It leaves at most 0.11 GPa unexplained in a constant, and a standard deviation of 0.06 GPa. With the atoms relaxed it is, in GPa:

```
    51.1     23.1     27.7     -8.0      9.8     -6.4
    23.1     61.9     26.1     12.3     -2.0     -7.1
    27.7     26.1     51.7      2.4      3.4      1.1
    -8.0     12.3      2.4     20.9     -5.5      2.6
     9.8     -2.0      3.4     -5.5     16.4     -4.6
    -6.4     -7.1      1.1      2.6     -4.6     17.6
```

With the atoms clamped it is:

```
   269.9     45.9     57.7     -4.5     10.3      9.0
    45.9    230.2     78.8     12.4      2.1     41.8
    57.7     78.8    235.4    -23.7    -35.4    -25.6
    -4.5     12.4    -23.7    101.0    -26.0      1.3
    10.3      2.1    -35.4    -26.0     79.3     -5.3
     9.0     41.8    -25.6      1.3     -5.3     68.2
```

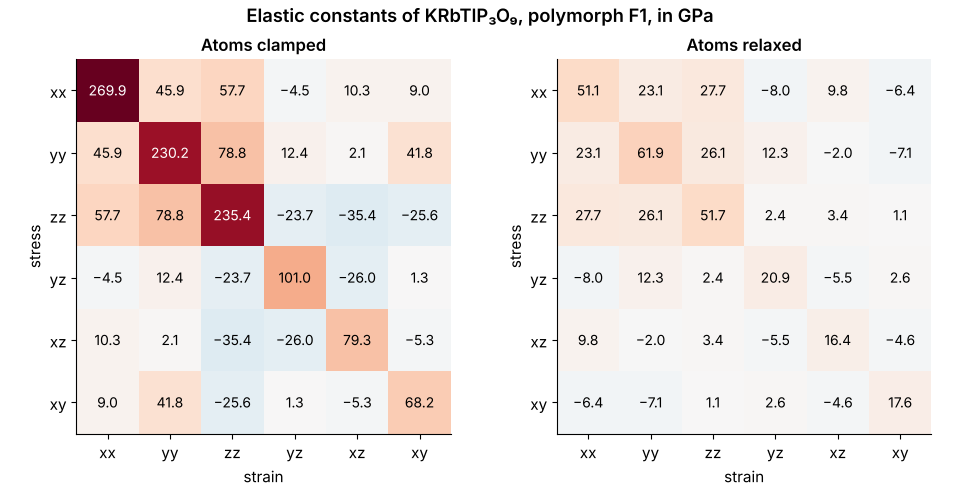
The elastic constants of polymorph F1 in GPa, with the atoms carried along by the strain (left) and after they relax (right). The atoms' own relaxation lowers the six diagonal constants by 73 to 81%.

The error bar of a constant is taken as the root of the summed squares of the fit's scatter, the change with the mesh and the change with the size of the strain, which is √(0.06² + 0.02² + 0.27²) = 0.28 GPa. A constant with an index of 1, 2 or 3 also has the noise in the pressure, which makes √(0.28² + 0.14²) = 0.31 GPa. It covers those alone, as far as the runs here test them. It leaves out the cutoff, the Fourier grids, the limit on forces, the stress left in the unstrained cell, the functional's error and the effect of temperature.

A crystal is mechanically stable if every strain costs energy, which needs all six eigenvalues to be positive in Kelvin's form, where each shear's row and column is multiplied by √2. They are 14.6, 18.3, 24.1, 40.6, 67.7 and 109.4 GPa. It is mechanically stable, since the tensor's least eigenvalue is 14.6 GPa, for a strain in the proportions ε₁ = 1, ε₂ = −0.83, ε₃ = −0.15, ε₄ = 1.15, ε₅ = −0.79, ε₆ = −0.57. This tests uniform strains only. The atoms relax within each strained cell's own size and symmetry, so an unstable vibration need not show.

### A polycrystal's moduli

The compliance is the tensor's inverse. In 1/TPa it is:

```
   39.77   -12.58   -15.03    20.08   -14.40     3.67
  -12.58    30.67    -8.71   -21.08     9.88    14.09
  -15.03    -8.71    32.40    -3.70    -3.12   -11.33
   20.08   -21.08    -3.70    71.47     7.42    -9.71
  -14.40     9.88    -3.12     7.42    78.83    18.25
    3.67    14.09   -11.33    -9.71    18.25    70.79
```

Voigt's bound gives every grain the same strain. With A = C₁₁ + C₂₂ + C₃₃ = 164.7, B = C₁₂ + C₁₃ + C₂₃ = 76.9 and D = C₄₄ + C₅₅ + C₆₆ = 54.9 GPa, the bulk modulus is (A + 2B)/9 = 35.4 GPa and the shear modulus (A − B + 3D)/15 = 16.8 GPa. Reuss's bound gives every grain the same stress. The same sums of the compliance are A′ = 102.84, B′ = -36.31 and D′ = 221.09 per TPa, so the bulk modulus is 1/(A′ + 2B′) = 33.1 GPa and the shear modulus 15/(4A′ − 4B′ + 3D′) = 12.3 GPa.

Hill's means of the two bounds are K = 34.2 GPa and G = 14.6 GPa. Young's modulus is then 9KG/(3K + G) = 38.3 GPa, and Poisson's ratio (3K − 2G)/(6K + 2G) = 0.314. The universal index of anisotropy comes from the ratios of the bounds, as 5 × 16.842/12.296 + 35.392/33.092 − 6 = 1.92, where an isotropic solid has 0. The bounds are so far apart that the means are only a rough guide.

Pugh's ratio K/G is 2.35. The larger it is, the more easily the crystal shears for its resistance to compression.

### How it depends on direction

Written with four indices, C_ijkl is the entry of Voigt's matrix, and S_ijkl is that of the compliance above, halved for each of its two pairs of indices that is a shear. Along a unit vector n, Young's modulus is 1/(S_ijkl n_i n_j n_k n_l), and the linear compressibility, by which a pressure shortens that direction, is S_ijkk n_i n_j. The shear modulus and Poisson's ratio also depend on a second direction at right angles, so the table has their ranges. The squares of the three sound speeds are the eigenvalues of C_ijkl n_j n_l over the density. The directions are those of the conventional cell.

| direction | Young's modulus (GPa) | linear compressibility (1/TPa) | shear modulus (GPa) | Poisson's ratio | sound speeds (km/s) |
| --- | --- | --- | --- | --- | --- |
| [1 0 0] | 25.1 | 12.17 | 10.7 to 17.8 | 0.09 to 0.60 | 1.73, 2.11, 3.69 |
| [0 1 0] | 31.2 | 9.72 | 13.2 to 15.2 | 0.15 to 0.54 | 1.83, 2.23, 4.01 |
| [0 0 1] | 32.2 | 7.67 | 11.3 to 18.1 | 0.20 to 0.55 | 1.70, 2.61, 3.66 |
| [1 1 0] | 26.2 | 13.56 | 9.7 to 14.9 | 0.11 to 0.54 | 1.62, 2.16, 3.39 |
| [1 −1 0] | 55.1 | 7.27 | 7.3 to 33.8 | 0.10 to 0.50 | 1.35, 2.89, 4.22 |
| [1 0 1] | 41.9 | 6.26 | 8.9 to 25.6 | 0.25 to 0.49 | 1.49, 2.56, 4.07 |
| [1 0 −1] | 28.2 | 12.19 | 9.3 to 14.7 | 0.10 to 0.56 | 1.58, 2.16, 3.46 |
| [0 1 1] | 54.6 | 6.61 | 8.8 to 18.2 | 0.13 to 0.51 | 1.48, 2.18, 4.33 |
| [0 1 −1] | 25.3 | 10.83 | 11.4 to 18.6 | 0.11 to 0.61 | 1.78, 2.21, 3.62 |
| [1 1 1] | 36.0 | 7.53 | 9.7 to 24.4 | 0.25 to 0.48 | 1.54, 2.61, 3.89 |
| [1 1 −1] | 29.6 | 15.19 | 8.7 to 9.9 | 0.16 to 0.39 | 1.56, 1.72, 3.29 |
| [1 −1 1] | 43.6 | 7.27 | 10.0 to 16.2 | 0.06 to 0.63 | 1.62, 2.09, 4.33 |
| [1 −1 −1] | 44.9 | 7.65 | 10.0 to 16.2 | 0.07 to 0.59 | 1.62, 2.09, 4.31 |

Over all directions, given as Cartesian unit vectors, Young's modulus runs from 21.4 GPa along (0.89, -0.18, -0.41) to 73.6 GPa along (0.75, -0.46, 0.48), and the linear compressibility runs from 6.17 per TPa along (0.46, 0.17, 0.87) to 16.77 per TPa along (0.73, 0.47, -0.48). The shear modulus runs from 7.3 to 33.8 GPa, and Poisson's ratio from 0.02 to 0.69.

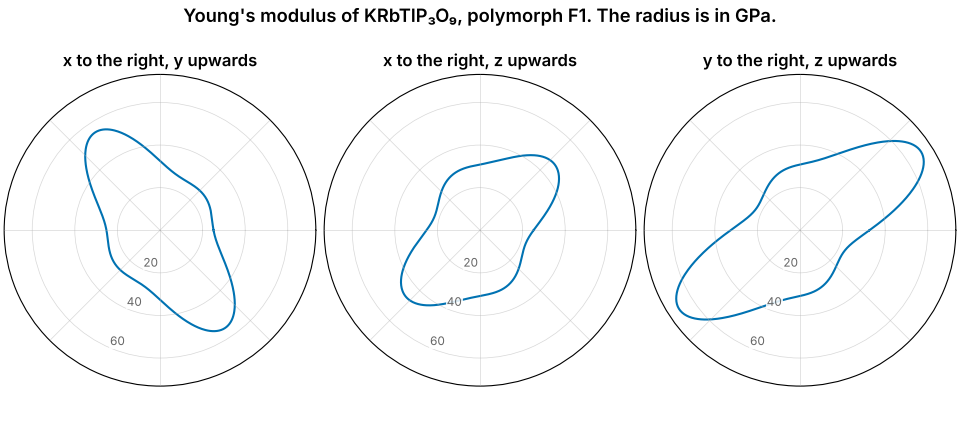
Young's modulus of polymorph F1 along each direction in the three Cartesian planes. An isotropic solid would give three equal circles. Over all directions, in these planes or not, it runs from 21.4 to 73.6 GPa.

### Sound and the Debye temperature

With the standard atomic masses, the cell's 2263.43 u in 929.47 Å³ make a density ρ of 4.044 g/cm³. In a polycrystal the longitudinal speed is √((K + 4G/3)/ρ) = 3.643 km/s and the transverse √(G/ρ) = 1.898 km/s. With these as v_l and v_t, Debye's mean speed is v = [(2/v_t³ + 1/v_l³)/3]^(−1/3) = 2.124 km/s. Averaging the single crystal's own 1/v³ over directions gives 2.030 km/s instead. With 60 atoms in the cell, Debye's wave number is k_D = (6π² N/V)^(1/3) = 1.5636 per Å, and the Debye temperature is ħ k_D v/k_B = 254 K. It governs the lattice's heat capacity at low temperatures, and ignores the optical branches.

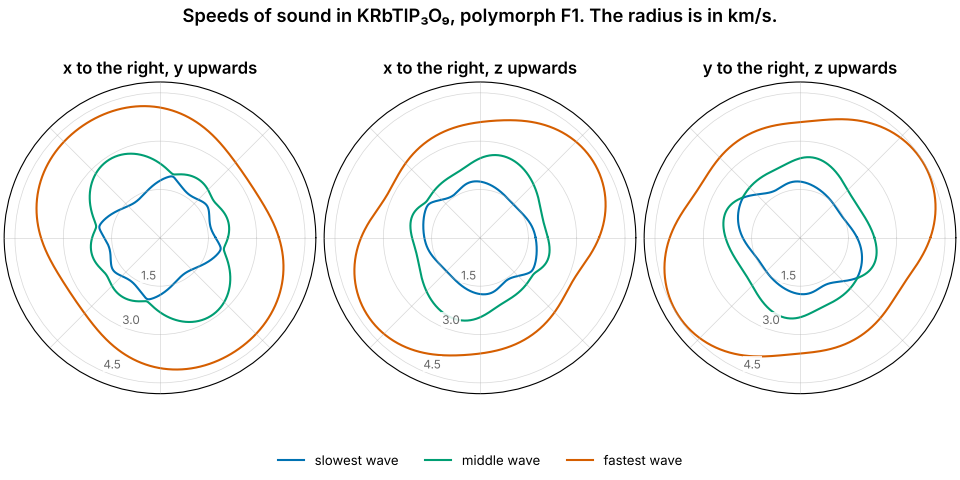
The phase speeds of the three sound waves of polymorph F1 along each direction in the three Cartesian planes. In these planes the slowest falls to 1.35 km/s, and the fastest reaches 4.48 km/s.

For error bars, the working above was repeated on 1,000 tensors. In each, every independent constant was shifted by a Gaussian draw with a standard deviation of 0.28 GPa. The noise in the pressure, 0.14 GPa, was drawn once for all the constants whose indices are both at most 3, and separately for each that has one such index. Half the range that holds the middle 68% of the results gives K = 34.2 ± 0.2 GPa, G = 14.6 ± 0.1 GPa, a Young's modulus of 38.3 ± 0.3 GPa, a Poisson's ratio of 0.314 ± 0.002, a longitudinal speed of 3.64 ± 0.01 km/s, a transverse speed of 1.90 ± 0.01 km/s and a Debye temperature of 254 ± 1 K. These leave out the uncertainty of Hill's mean itself, which the bounds put within ±1.1 GPa for K and ±2.3 GPa for G.

### Films

A film that is held to a substrate has an equal strain e in its plane and no stress on its faces. Its energy per volume is M e², where M is the plane's biaxial modulus, and its strain along the normal is proportional to e. The tensor gives these for the low-index planes:

| plane | biaxial modulus (GPa) | normal strain over e | energy at a misfit of 2% (meV/atom) |
| --- | --- | --- | --- |
| (1 0 0) | 50.9 | -1.17 | 2.0 |
| (0 1 0) | 49.5 | -1.07 | 1.9 |
| (0 0 1) | 50.8 | -1.01 | 2.0 |
| (1 1 0) | 59.0 | -1.12 | 2.3 |
| (1 0 1) | 65.2 | -0.72 | 2.5 |
| (1 0 −1) | 46.4 | -1.28 | 1.8 |
| (1 −1 0) | 53.7 | -0.87 | 2.1 |
| (0 1 1) | 74.5 | -0.48 | 2.9 |
| (0 1 −1) | 48.0 | -1.19 | 1.9 |
| (1 1 1) | 48.4 | -1.10 | 1.9 |
| (1 1 −1) | 75.8 | -0.96 | 2.9 |
| (1 −1 1) | 71.0 | -0.48 | 2.7 |
| (1 −1 −1) | 45.9 | -1.13 | 1.8 |

### How far to trust it

These are the constants of a perfect crystal at 0 K without vibrations. Warming usually softens a crystal, and pores soften a polycrystal much more. No error bar here covers the functional's own error. The cell has no centre of inversion, so a strain may polarise it. These constants are at zero electric field, and the sound speeds leave out the stiffening that such a polarisation would bring.

## Ideal strength of KRbTlP3O9, polymorph F1

The ideal strength is the highest stress that a perfect crystal bears before it gives way. A real one fails at its flaws far sooner, but the ideal strength sets the limit, and shows which bonds go first and whether shear or tension is the easier way to fail.

This polymorph has several orderings, and the values are for one of them: F1-1250, 60 atoms in P1, standing for 39% of the weight at 300 K.

The settings and the unstrained structure are those of the elastic constants: VASP with plane waves up to 600 eV and r²SCAN+rVV10, in a cell of 60 atoms with a 3×2×2 k-mesh. There is no spin polarisation or spin–orbit coupling. A load is applied in steps, each to the last one's relaxed cell. One strain is imposed, and the other five and the atoms relax until those stresses match the unstrained cell's, to forces under 10 meV/Å, or 20 after eight points. A relaxation starts from a guess in the open learned potential PET-OMat, where that stays near the start. That guess could break a bond too soon, so where the stress falls by over 3% straight after its highest, the step is done again without it. A load ends once its stress has fallen by about 2% from its highest, or after twelve steps, or at a step that doesn't settle. So only the first peak is found, which may be a slip or a change of structure rather than a fracture. The first pull is across the most widely spaced planes. The shear slides the most widely spaced planes along their shortest repeat, in one sense only. The cell keeps whatever symmetry the load leaves it, so a weaker way of failing that breaks that symmetry, or needs a larger cell, would be missed. The numbers of k-points and of points in the Fourier grids stay as they were, so along a stretch the k-mesh gets finer and the grids coarser.

For each point the listings have VASP's last cycle, its energy in eV and its stress, and then the largest force. The stress is in kbar, in the order xx, yy, zz, xy, yz, zx, and is positive in compression. In the tables it is multiplied by −0.1 and resolved on the load. It is the true stress, and the strain is the engineering one. Normal stresses first have the finite basis's offset taken off, which is 0.175 GPa, with tension positive, times the unstrained volume over the cell's own. The unstrained cell keeps a stress of -0.011 -0.010 -0.016 -0.001 0.000 0.003 GPa, with tension positive and in the order xx, yy, zz, yz, xz, xy. Indices are the conventional cell's, and Cartesian directions refer to the frame that has x along a and y in the plane of a and b. The unstrained cell's last point was:

```
DAV:  14    -0.760035497945E+03   -0.11860E-08   -0.23120E-08  2176   0.869E-04
   1 F= -.76003550E+03 E0= -.76003550E+03  d E =-.505743E-65
  in kB      -1.63637    -1.64470    -1.58872    -0.02529     0.00933    -0.00436
```

Gaps are followed on the k-mesh alone, whose points are in the calculated cell's reciprocal vectors, so the true one may be smaller.

The levels, in eV, are:

```
on the mesh  k = 0.0000 0.5000 0.5000  highest filled 1.4007  lowest empty 6.8274
on the mesh  k = 0.3333 0.5000 0.5000  highest filled 1.3840  lowest empty 6.7349
```

The gap is 6.7349 − 1.4007 = 5.3342 eV.

### The pull across (0 0 1)

In Cartesian axes the pull is along (0.00, 0.00, 1.00). Each step adds a strain of 4% to the last cell.

Step 1:

```
point 1
DAV:  16    -0.759872335103E+03    0.32531E-06   -0.30655E-06  3272   0.134E-02
   1 F= -.75987234E+03 E0= -.75987234E+03  d E =-.376941-109
  in kB      -1.09399    -0.82459   -13.82577    -0.24555     0.07508     0.02921
  largest force 77.9 meV/Å
point 2
DAV:  17    -0.759888288702E+03    0.23826E-05   -0.18762E-05  5728   0.160E-02
   1 F= -.75988829E+03 E0= -.75988829E+03  d E =-.839419E-90
  in kB      -2.38822    -2.23294   -14.92084    -0.24508     0.29121     0.26489
  largest force 226.4 meV/Å
point 3
DAV:   9    -0.759891640517E+03    0.38049E-06   -0.29268E-05  5936   0.213E-02
   1 F= -.75989164E+03 E0= -.75989164E+03  d E =-.101896E-85
  in kB      -1.44312    -1.40707   -13.88411     0.09329    -0.00681     0.05261
  largest force 65.3 meV/Å
point 4
DAV:  10    -0.759892184708E+03   -0.82541E-06   -0.12593E-05  4264   0.138E-02
   1 F= -.75989218E+03 E0= -.75989218E+03  d E =-.584836E-84
  in kB      -1.56021    -1.62127   -14.14906     0.00935     0.00596    -0.02555
  largest force 21.7 meV/Å
point 5
DAV:  10    -0.759892399644E+03   -0.47969E-06   -0.17745E-05  4880   0.192E-02
   1 F= -.75989240E+03 E0= -.75989240E+03  d E =-.111638E-77
  in kB      -1.73614    -1.72573   -14.28404    -0.06545     0.00542    -0.00450
  largest force 5.9 meV/Å
```

The last point's cell, positions and forces are:

```
  volume of cell :      941.17
      direct lattice vectors                 reciprocal lattice vectors
     7.446391941 -0.046834140 -0.014629824     0.134232239 -0.006049499 -0.011675523
     0.461280789 10.274024242 -0.020037627     0.000598885  0.097293011 -0.006637298
     1.106912662  0.831947099 12.294995654     0.000160699  0.000151364  0.081309195

 POSITION                                       TOTAL-FORCE (eV/Angst)
 -----------------------------------------------------------------------------------
      4.75014      9.49866      8.69947        -0.000057      0.000791      0.000458
      4.05053      3.92946      2.71494        -0.000993      0.000779     -0.000785
      1.87697      4.98122      3.43583         0.000072      0.000526      0.001280
      2.66493     10.57114      9.60533        -0.000107      0.000904      0.000228
      7.24204      1.50228      8.25812        -0.001464     -0.000386     -0.001857
      2.24164      2.19209      2.26154         0.000907     -0.000926      0.001685
      6.60183      2.55824      3.89927         0.000772     -0.000943     -0.001639
      4.07200      1.98977     10.01839        -0.001489     -0.000471     -0.002354
      3.18333     10.58442      7.10020        -0.002966     -0.003988      0.001706
      4.53109      2.13693      1.06236        -0.000293     -0.000869     -0.000813
      3.34463      4.01491      5.17966         0.001690      0.001228     -0.000767
      1.84031      2.10809     11.29774         0.002360      0.001170     -0.000592
      2.03927      2.65708      8.80152        -0.000429     -0.000583      0.000271
      1.66384      7.37255      2.71236        -0.001830     -0.000523     -0.000860
      6.97373      8.33967      3.50396        -0.000053      0.000970     -0.000245
      7.32259      3.62522      9.51609        -0.000731     -0.000726     -0.000179
      4.77227      4.99423      8.44512         0.001892      0.004458     -0.003323
      7.30659      5.57716      2.16922        -0.000315     -0.000791      0.001076
      4.13382      6.09602      3.87428        -0.000946     -0.001031     -0.000911
      1.72201      5.39691      9.94619         0.002323     -0.000628      0.002227
      8.04553      3.64404      7.05679         0.000399      0.000843      0.000454
      2.13555      5.65809      0.97937        -0.000734     -0.004045     -0.000326
      1.05727      7.38631      5.20770         0.000366     -0.000100     -0.000303
      6.96956      5.33336     11.28221        -0.001375     -0.001369      0.000857
      7.08756      6.01857      8.81193        -0.000929     -0.000075     -0.000824
      6.34746      0.43199      2.68632         0.000186     -0.000933     -0.001328
      4.26947      1.56815      3.54395         0.002128      0.001046      0.000585
      4.98357      7.15682      9.60290         0.000911      0.001413      0.000134
      2.44803      8.44778      8.34840         0.002992      0.002106      0.002080
      4.91368      9.03010      2.33142         0.002551      0.001845      0.002878
      1.77842      9.51199      3.94752         0.001361     -0.000640     -0.001869
      6.84491      8.87656      9.85862        -0.004431     -0.000907     -0.001084
      5.60690      7.04860      7.12092         0.000116     -0.001646      0.004758
      7.11282      8.89497      1.00123        -0.004909     -0.001343      0.000849
      5.78641      0.47328      5.18284         0.003352      0.001411      0.001248
      4.65544      9.01182     11.21503         0.003106      0.000273     -0.003949
      3.19813      9.73393      8.32127        -0.000637     -0.000597     -0.001647
      3.71144      2.41470      2.27340        -0.000955      0.000513      0.000139
      3.40383      4.80219      3.91851         0.000523      0.001458     -0.001227
      2.59167      1.80251     10.05100         0.001598      0.000329     -0.000462
      7.96756      2.80029      8.27658         0.000314      0.000145      0.000518
      1.32257      5.87637      2.20609        -0.000866      0.001029      0.001584
      1.06803      8.20360      3.96499        -0.000330      0.000531     -0.000389
      7.69772      5.11437     10.00314        -0.002387     -0.000440      0.000782
      5.55399      6.26189      8.37848        -0.002050     -0.001406     -0.001555
      6.39083      9.20322      2.26321        -0.002086     -0.000167      0.000457
      5.81279      1.30110      3.94453         0.000070      0.001502     -0.000549
      5.37478      8.68359      9.95472         0.001376     -0.000442      0.001908
      7.24721      2.96048      1.16514        -0.000349     -0.001435      0.000732
      1.59551      1.79271      5.01850         0.000970      0.000264      0.000577
      2.37088      5.87511      7.22295         0.000113      0.000322      0.000028
      7.44498      9.23744      7.16526         0.001486      0.001960     -0.000887
      6.52633      1.17554     11.21364         0.000368      0.000456     -0.000502
      4.89702      6.40009      0.98897         0.002437      0.001178     -0.002466
      6.62260      5.14911      5.03488        -0.000327      0.002763      0.000673
      2.47839      9.81384      1.07290         0.000177     -0.000566      0.000148
      4.72985      2.38908      7.25360         0.000405     -0.000973      0.001006
      4.16943      4.55239     11.17872         0.000624     -0.001006      0.000333
      1.86279      7.95852     11.07027        -0.004377     -0.001254      0.002161
      4.24692      8.62434      5.00379         0.000469     -0.001003     -0.000131
 -----------------------------------------------------------------------------------
    total drift:                               -0.000691      0.000306     -0.001280
```

The levels, in eV, are:

```
on the mesh  k = 0.0000 0.5000 0.5000  highest filled 1.2828  lowest empty 6.6765
on the mesh  k = 0.3333 0.5000 0.5000  highest filled 1.2679  lowest empty 6.5761
```

The gap is 6.5761 − 1.2828 = 5.2933 eV.

Step 2:

```
point 1
DAV:  16    -0.759448712438E+03   -0.10620E-06   -0.35514E-06  3152   0.125E-02
   1 F= -.75944871E+03 E0= -.75944871E+03  d E =-.763276E-78
  in kB      -0.58377    -0.80236   -24.91469    -0.11580     0.10639     0.16375
  largest force 46.3 meV/Å
point 2
DAV:  12    -0.759461552296E+03   -0.20536E-05   -0.28493E-05  5944   0.220E-02
   1 F= -.75946155E+03 E0= -.75946155E+03  d E =-.152803E-65
  in kB      -2.18905    -2.17326   -25.84375     0.05290     0.08005     0.21727
  largest force 67.9 meV/Å
point 3
DAV:  12    -0.759464000091E+03   -0.18588E-05   -0.76004E-06  3800   0.161E-02
   1 F= -.75946400E+03 E0= -.75946400E+03  d E =-.985073E-66
  in kB      -1.98428    -2.20081   -25.70882     0.08885    -0.10620     0.18782
  largest force 60.7 meV/Å
point 4
DAV:  12    -0.759465368891E+03    0.10913E-05   -0.63560E-06  3616   0.140E-02
   1 F= -.75946537E+03 E0= -.75946537E+03  d E =-.847469E-66
  in kB      -1.39259    -1.35004   -24.89985     0.00285     0.00779    -0.07268
  largest force 26.8 meV/Å
point 5
DAV:  12    -0.759464570442E+03   -0.45032E-06   -0.22275E-05  5176   0.136E-02
   1 F= -.75946457E+03 E0= -.75946457E+03  d E =-.212494E-64
  in kB      -1.35235    -1.23374   -24.82071    -0.07737     0.07764    -0.07546
  largest force 26.8 meV/Å
point 6
DAV:  10    -0.759465559656E+03    0.91298E-06   -0.77384E-06  3888   0.135E-02
   1 F= -.75946556E+03 E0= -.75946556E+03  d E =-.147209E-64
  in kB      -1.62240    -1.58124   -25.22180    -0.03381     0.03513    -0.00764
  largest force 8.9 meV/Å
```

The last point's cell, positions and forces are:

```
  volume of cell :      957.36
      direct lattice vectors                 reciprocal lattice vectors
     7.342234781 -0.094408682 -0.032457089     0.136082854 -0.005225822 -0.010918279
     0.388716863 10.189407120 -0.032086605     0.001233296  0.098074303 -0.006282746
     1.056575873  0.805626380 12.783315194     0.000348613  0.000232902  0.078183477

 POSITION                                       TOTAL-FORCE (eV/Angst)
 -----------------------------------------------------------------------------------
      4.62213      9.36896      9.02815         0.000408      0.001514      0.000473
      3.95848      3.87860      2.81435         0.000278      0.002561      0.001498
      1.79717      4.93746      3.53649        -0.002401      0.000213      0.002352
      2.53987     10.42980      9.92738         0.000279     -0.001528      0.002394
      7.06722      1.41692      8.58169        -0.002080     -0.001708      0.002243
      2.15280      2.13016      2.37209         0.000733      0.000775     -0.000790
      6.50909      2.53040      4.04781         0.001848      0.001428     -0.004165
      4.02863      1.93704     10.33769        -0.001765      0.001438     -0.000275
      3.04278     10.42671      7.41393        -0.001604     -0.001637      0.001596
      4.44137      2.06886      1.17692         0.002742      0.003814     -0.002944
      3.27322      3.99952      5.29175        -0.001431     -0.004396      0.006022
      1.82210      2.03451     11.65773        -0.000860      0.001476     -0.000106
      1.98267      2.59587      9.15169        -0.001678     -0.001499     -0.001635
      1.58223      7.32521      2.82936         0.001112      0.001766     -0.000779
      6.79910      8.24176      3.60524         0.000645      0.000206      0.002046
      7.18234      3.51943      9.86921        -0.001185     -0.000852      0.000860
      4.62661      4.86645      8.84864        -0.001395     -0.002631     -0.004946
      7.10984      5.48711      2.28069        -0.001023      0.001344      0.002064
      4.06171      6.05446      3.94913         0.001414      0.005042      0.004697
      1.68467      5.34430     10.31555         0.001757     -0.001851     -0.000229
      7.88654      3.55930      7.39710        -0.000135     -0.003423      0.000098
      2.02311      5.62127      1.07222        -0.000338     -0.003771      0.001334
      0.98703      7.34704      5.33602         0.001074      0.002289     -0.000126
      6.83508      5.22408     11.64616        -0.000603      0.003964     -0.002282
      6.94374      5.90716      9.17046         0.002452     -0.000620     -0.003190
      6.24750      0.41267      2.82481        -0.000091      0.000030     -0.002127
      4.17588      1.53872      3.67651        -0.000149     -0.000699     -0.000789
      4.85230      7.04871      9.96009        -0.000377     -0.002940     -0.001688
      2.32070      8.30189      8.68918         0.000642     -0.001757      0.003279
      4.72762      8.93094      2.46151        -0.000091     -0.000919      0.001000
      1.71769      9.45791      4.06266         0.001915      0.002590     -0.001227
      6.72165      8.77074     10.19016        -0.004521     -0.002195      0.000894
      5.43852      6.88717      7.46403         0.001878      0.005429     -0.005991
      6.90225      8.81179      1.09430         0.000678     -0.003675     -0.000887
      5.69131      0.44959      5.32983         0.000670      0.002122     -0.002836
      4.54337      8.92017     11.56075        -0.000604     -0.004454      0.000499
      3.06950      9.58846      8.64339         0.000152      0.000169      0.000470
      3.62083      2.36092      2.38520        -0.000510      0.000478     -0.000141
      3.32406      4.76561      4.01555        -0.001587      0.000726     -0.000760
      2.55017      1.73762     10.39450        -0.000410     -0.000304      0.000088
      7.80992      2.70527      8.61178        -0.000284      0.000450     -0.000412
      1.22978      5.83576      2.31239         0.001411      0.000532      0.002275
      0.99473      8.15624      4.08553        -0.000497     -0.001229     -0.000338
      7.55675      5.00453     10.36216        -0.000742      0.000446     -0.001303
      5.40773      6.13271      8.74236         0.001398     -0.000935      0.001201
      6.20320      9.10973      2.37257         0.000380      0.000329      0.000244
      5.71545      1.27627      4.08929         0.000739     -0.001734     -0.000178
      5.25240      8.57589     10.29665         0.003380      0.000127      0.000831
      7.11668      2.89469      1.28189         0.002314      0.001579     -0.001445
      1.58051      1.76171      5.21205        -0.000060     -0.001010     -0.000780
      2.30135      5.80398      7.48486        -0.000427      0.000120      0.000085
      7.23693      9.10610      7.41293         0.001116      0.000304      0.000701
      6.40509      1.13071     11.68093        -0.001115     -0.004548     -0.001666
      4.78233      6.31467      0.98926        -0.001509      0.000080      0.003164
      6.48334      5.06738      5.24263         0.003853      0.000182     -0.004763
      2.36470      9.69420      1.08158         0.000040      0.006622      0.005899
      4.62464      2.32616      7.55716         0.000820      0.000819     -0.000832
      4.03528      4.47417     11.57344        -0.001800      0.000718     -0.000042
      1.76650      7.87941     11.43388        -0.004060     -0.000836      0.001610
      4.12339      8.51160      5.13632        -0.000795     -0.000532     -0.000242
 -----------------------------------------------------------------------------------
    total drift:                               -0.001502     -0.000468     -0.006200
```

The levels, in eV, are:

```
on the mesh  k = 0.0000 0.5000 0.5000  highest filled 1.1384  lowest empty 6.4693
on the mesh  k = 0.3333 0.5000 0.5000  highest filled 1.1378  lowest empty 6.3812
```

The gap is 6.3812 − 1.1384 = 5.2428 eV.

Step 3:

```
point 1
DAV:  14    -0.757918422556E+03    0.74157E-06   -0.17338E-05  4776   0.158E-02
   1 F= -.75791842E+03 E0= -.75791842E+03  d E =-.124537E-37
  in kB     -20.13575   -26.18438  -103.88963     7.22563     6.66215     9.79319
  largest force 2154.7 meV/Å
point 2
DAV:  19    -0.758796143278E+03    0.60386E-06   -0.26045E-06  3096   0.924E-03
   1 F= -.75879614E+03 E0= -.75879614E+03  d E =-.273772E-46
  in kB      -0.18754     0.94866   -24.22197    -1.67684    -1.58073    -2.61869
  largest force 392.4 meV/Å
point 3
DAV:  12    -0.758820455242E+03    0.91524E-06   -0.72855E-06  3744   0.148E-02
   1 F= -.75882046E+03 E0= -.75882046E+03  d E =-.175387E-41
  in kB      -1.60210    -1.78837   -32.75426     0.04844     0.32240     0.31507
  largest force 75.4 meV/Å
point 4
DAV:  11    -0.758821553248E+03    0.74451E-06   -0.73099E-06  3824   0.133E-02
   1 F= -.75882155E+03 E0= -.75882155E+03  d E =-.291453E-41
  in kB      -1.67891    -1.84187   -32.09635     0.10906     0.23982     0.30666
  largest force 42.7 meV/Å
point 5
DAV:  10    -0.758823066870E+03   -0.71387E-06   -0.13655E-05  4856   0.170E-02
   1 F= -.75882307E+03 E0= -.75882307E+03  d E =-.346050E-40
  in kB      -1.57327    -1.66929   -31.06190     0.02795    -0.06439    -0.07224
  largest force 33.9 meV/Å
point 6
DAV:   9    -0.758823581819E+03    0.23742E-05   -0.13332E-05  4176   0.209E-02
   1 F= -.75882358E+03 E0= -.75882358E+03  d E =-.144745E-38
  in kB      -1.50296    -1.56440   -31.02574    -0.04999    -0.03274     0.00565
  largest force 14.4 meV/Å
point 7
DAV:  23    -0.758816106623E+03    0.90236E-07   -0.30253E-06  3272   0.933E-03
   1 F= -.75881611E+03 E0= -.75881611E+03  d E =-.651895E-33
  in kB      -1.50903    -1.36496   -30.69794    -0.35652     0.09142     0.27362
  largest force 95.3 meV/Å
point 8
DAV:  11    -0.758823973098E+03    0.26890E-05   -0.27571E-05  6544   0.279E-02
   1 F= -.75882397E+03 E0= -.75882397E+03  d E =-.171817E-35
  in kB      -1.49275    -1.49773   -31.20974    -0.08392     0.02758     0.10858
  largest force 21.3 meV/Å
point 9
DAV:   8    -0.758824091527E+03    0.54349E-06   -0.30489E-06  3376   0.104E-02
   1 F= -.75882409E+03 E0= -.75882409E+03  d E =-.138838E-35
  in kB      -1.57952    -1.52626   -31.12405    -0.04157     0.07568     0.04473
  largest force 11.0 meV/Å
```

The last point's cell, positions and forces are:

```
  volume of cell :      981.12
      direct lattice vectors                 reciprocal lattice vectors
     7.271848427 -0.150892349 -0.066784300     0.137339370 -0.004170125 -0.009877723
     0.306124819 10.136860639 -0.023182016     0.001989008  0.098575746 -0.006147603
     0.980471434  0.809090449 13.290848780     0.000693577  0.000150983  0.075179383

 POSITION                                       TOTAL-FORCE (eV/Angst)
 -----------------------------------------------------------------------------------
      4.50484      9.28809      9.35934         0.000872     -0.002629      0.003474
      3.86362      3.82893      2.92630         0.001130      0.001773     -0.000557
      1.71834      4.92251      3.63980        -0.001112      0.001720     -0.001522
      2.40921     10.32393     10.23997         0.000191     -0.002548     -0.001705
      6.92455      1.35180      8.86598        -0.000802     -0.005186     -0.001941
      2.06345      2.06621      2.50791         0.001904      0.001419     -0.000817
      6.40849      2.49449      4.25391        -0.000509      0.003520      0.003112
      3.96950      1.89587     10.66830        -0.000755     -0.002114      0.000937
      2.92471     10.32625      7.72890        -0.001811     -0.004020      0.003604
      4.35676      1.98860      1.32482        -0.000094     -0.000251      0.003583
      3.18721      3.99158      5.40816        -0.000275      0.005144     -0.007974
      1.77259      1.93064     12.00861         0.002789     -0.000291     -0.005042
      1.91601      2.55521      9.51023         0.000088     -0.000914     -0.000633
      1.48944      7.32915      3.00242         0.000665     -0.000295     -0.000299
      6.62453      8.16566      3.73149        -0.001712      0.002991     -0.003485
      7.05217      3.42839     10.19763        -0.000338     -0.002586     -0.002700
      4.47063      4.79213      9.24200         0.001822      0.002518     -0.005540
      6.96049      5.43602      2.37228         0.000649      0.002426     -0.001437
      3.99838      6.01602      4.03585         0.000717      0.001083     -0.001210
      1.60387      5.32487     10.70056        -0.001564     -0.002184     -0.003556
      7.76948      3.50573      7.72777         0.000263     -0.001431      0.000796
      1.94329      5.68255      1.19404        -0.001144      0.001485      0.007149
      0.87342      7.32393      5.50610         0.000957      0.002976     -0.004267
      6.66992      5.12693     11.97952         0.001753      0.000890     -0.005429
      6.80002      5.81931      9.50851        -0.001038     -0.000097      0.001295
      6.15146      0.39785      3.00273         0.000442      0.001994      0.000812
      4.07677      1.51157      3.84048         0.000939      0.000774     -0.003366
      4.73317      6.98579     10.31516         0.001288     -0.003439     -0.003519
      2.20944      8.20073      9.00951        -0.001314     -0.002521     -0.003044
      4.54749      8.86675      2.61152         0.002202     -0.000112     -0.000505
      1.60834      9.44400      4.25657         0.001006      0.001329      0.001355
      6.60504      8.71254     10.53104         0.000302      0.001538     -0.000113
      5.27242      6.77874      7.80558        -0.001768     -0.006116      0.008981
      6.71200      8.79237      1.22659        -0.005123     -0.001073      0.005213
      5.57174      0.40659      5.50740        -0.000415      0.002993     -0.006573
      4.42978      8.86961     11.90495         0.002973      0.001386     -0.000415
      2.95390      9.49040      8.95976         0.003767      0.007109     -0.001920
      3.53022      2.30347      2.52314         0.001620     -0.003662     -0.001168
      3.24237      4.73876      4.11962         0.000361     -0.006307      0.008210
      2.49360      1.67300     10.73420        -0.004042      0.001672      0.005822
      7.68103      2.63122      8.92801         0.000913      0.007068      0.001167
      1.14920      5.85453      2.43864         0.001642     -0.001294      0.000227
      0.88501      8.14270      4.26022        -0.002464     -0.006033      0.002195
      7.40624      4.91324     10.70309        -0.001912      0.001083      0.008582
      5.26190      6.05060      9.10002        -0.000055      0.008714     -0.006067
      6.02162      9.05648      2.51748         0.006528     -0.002816     -0.004500
      5.60800      1.24319      4.27362         0.000190     -0.005216      0.005889
      5.13608      8.51428     10.64171        -0.008175      0.002665     -0.003079
      6.99245      2.83697      1.52300         0.000793      0.001005     -0.002806
      1.56016      1.74253      5.41899         0.000069     -0.000617     -0.000119
      2.23022      5.77075      7.74182        -0.001727     -0.001458      0.000255
      7.04508      9.01505      7.67876        -0.001974     -0.000155     -0.001686
      6.27344      1.12007     12.16906         0.000777     -0.001459     -0.003698
      4.69471      6.25391      1.00235        -0.001220     -0.001260      0.002716
      6.34462      4.99992      5.45939         0.000364      0.000597     -0.001308
      2.24209      9.60363      1.13401         0.001392      0.000839     -0.000167
      4.52500      2.28779      7.88779        -0.000511      0.002203     -0.001856
      3.88115      4.43331     11.91828        -0.002614     -0.000946      0.010518
      1.64945      7.85795     11.76049         0.002171     -0.001898      0.008005
      3.98761      8.41731      5.27759         0.000928      0.000016      0.000124
 -----------------------------------------------------------------------------------
    total drift:                               -0.006376      0.002296      0.003851
```

The levels, in eV, are:

```
on the mesh  k = 0.3333 0.0000 0.5000  highest filled 0.9926  lowest empty 6.2281
on the mesh  k = 0.3333 0.5000 0.5000  highest filled 0.9880  lowest empty 6.1215
```

The gap is 6.1215 − 0.9926 = 5.1289 eV.

Step 4:

```
point 1
DAV:  16    -0.757134652933E+03    0.77898E-06   -0.27718E-05  5688   0.244E-02
   1 F= -.75713465E+03 E0= -.75713465E+03  d E =-.245303E-21
  in kB     -19.62922   -25.08214  -106.08529     6.43644     6.50370     9.69473
  largest force 2207.0 meV/Å
point 2
DAV:  22    -0.758041679248E+03   -0.18005E-05   -0.13522E-05  4488   0.137E-02
   1 F= -.75804168E+03 E0= -.75804168E+03  d E =-.183346E-30
  in kB       0.53210     1.89813   -23.80968    -1.72216    -1.55496    -2.85585
  largest force 431.1 meV/Å
point 3
DAV:  32    -0.758069840655E+03    0.10055E-04   -0.17318E-04  6168   0.600E-02
   1 F= -.75806984E+03 E0= -.75806984E+03  d E =-.631010E-29
  in kB      -1.86579    -1.75736   -33.94898    -0.29024     0.07966    -0.23222
  largest force 72.3 meV/Å
point 4
DAV:  21    -0.758073044245E+03   -0.51207E-06   -0.85138E-06  3616   0.118E-02
   1 F= -.75807304E+03 E0= -.75807304E+03  d E =-.616713E-22
  in kB      -2.11198    -2.64665   -35.74819     0.34043     1.01575     1.02972
  largest force 192.4 meV/Å
point 5
DAV:  16    -0.758083241616E+03   -0.20485E-05   -0.14934E-05  4488   0.199E-02
   1 F= -.75808324E+03 E0= -.75808324E+03  d E =-.120728E-16
  in kB      -1.24092    -1.80880   -31.34142     0.14020     0.41007    -0.06788
  largest force 49.9 meV/Å
point 6
DAV:  14    -0.758090506377E+03   -0.22694E-05   -0.20900E-05  5288   0.196E-02
   1 F= -.75809051E+03 E0= -.75809051E+03  d E =-.647213E-20
  in kB      -0.74019    -1.03044   -28.56508    -0.25335    -0.32779    -0.64697
  largest force 106.6 meV/Å
point 7
DAV:  17    -0.758104478398E+03    0.10684E-06   -0.31495E-06  3272   0.110E-02
   1 F= -.75810448E+03 E0= -.75810448E+03  d E =-.145152E-43
  in kB      -0.80907    -0.88277   -26.89696    -0.62803    -0.83152    -0.55171
  largest force 141.4 meV/Å
point 8
DAV:  17    -0.758127429215E+03    0.29610E-05   -0.75688E-06  3688   0.178E-02
   1 F= -.75812743E+03 E0= -.75812743E+03  d E =-.122103E-33
  in kB      -1.49249    -0.88195   -27.02884    -0.54411    -0.40447     0.02047
  largest force 118.3 meV/Å
point 9
DAV:  18    -0.758160063116E+03   -0.11261E-05   -0.18992E-05  4472   0.200E-02
   1 F= -.75816006E+03 E0= -.75816006E+03  d E =-.150328E-36
  in kB      -2.44493    -1.39204   -28.64544     0.09545     1.00011     0.47068
  largest force 172.3 meV/Å
point 10
DAV:  15    -0.758197783988E+03    0.24839E-05   -0.77628E-06  3728   0.128E-02
   1 F= -.75819778E+03 E0= -.75819778E+03  d E =-.340574E-41
  in kB      -2.33767    -1.48519   -28.38903     0.56231     1.54626     0.53839
  largest force 229.0 meV/Å
point 11
DAV:  15    -0.758197785498E+03   -0.85717E-06   -0.83484E-06  3816   0.197E-02
   1 F= -.75819779E+03 E0= -.75819779E+03  d E =-.241834E-30
  in kB      -2.39619    -1.50666   -28.42126     0.57577     1.55088     0.53451
  largest force 231.1 meV/Å
point 12
DAV:  14    -0.758248062987E+03    0.29480E-05   -0.10413E-05  4360   0.149E-02
   1 F= -.75824806E+03 E0= -.75824806E+03  d E =-.124726E-35
  in kB      -1.95606    -1.66112   -27.12022     0.04576     0.39559    -0.04460
  largest force 187.5 meV/Å
point 13
DAV:  15    -0.758289353148E+03   -0.14765E-05   -0.14500E-05  4712   0.202E-02
   1 F= -.75828935E+03 E0= -.75828935E+03  d E =-.266045E-41
  in kB      -1.19353    -1.60961   -24.95112    -0.35996    -0.27910    -0.82562
  largest force 163.2 meV/Å
point 14
DAV:  15    -0.758327718550E+03    0.17398E-05   -0.65533E-06  3560   0.141E-02
   1 F= -.75832772E+03 E0= -.75832772E+03  d E =-.328255E-40
  in kB      -0.92938    -1.73515   -23.94924    -0.41750    -0.42020    -1.03505
  largest force 137.5 meV/Å
point 15
DAV:  15    -0.758359460370E+03    0.17711E-05   -0.11997E-05  4152   0.192E-02
   1 F= -.75835946E+03 E0= -.75835946E+03  d E =-.106218E-36
  in kB      -1.15901    -1.66140   -24.78066    -0.06614    -0.32724    -0.23940
  largest force 77.8 meV/Å
point 16
DAV:  12    -0.758380763498E+03    0.26564E-05   -0.19112E-05  4560   0.207E-02
   1 F= -.75838076E+03 E0= -.75838076E+03  d E =-.799441E-34
  in kB      -1.21088    -1.06309   -24.84983     0.17642    -0.04856     0.14897
  largest force 285.8 meV/Å
point 17
DAV:  17    -0.758398049076E+03   -0.14955E-05   -0.54861E-06  3360   0.102E-02
   1 F= -.75839805E+03 E0= -.75839805E+03  d E =-.203675E-29
  in kB      -2.21138    -2.03680   -25.07521     0.09189    -0.77361     0.45851
  largest force 292.4 meV/Å
point 18
DAV:  17    -0.758415112241E+03   -0.10006E-05   -0.88961E-06  3672   0.133E-02
   1 F= -.75841511E+03 E0= -.75841511E+03  d E =-.175588E-27
  in kB      -1.53506    -1.98013   -23.93267    -0.09564    -0.95868     0.29233
  largest force 118.3 meV/Å
point 19
DAV:  15    -0.758435317373E+03   -0.18198E-05   -0.10355E-05  3872   0.233E-02
   1 F= -.75843532E+03 E0= -.75843532E+03  d E =-.683711E-31
  in kB      -1.77903    -1.08904   -24.43766     0.22743    -1.16378     0.37307
  largest force 197.3 meV/Å
```

The last point's cell, positions and forces are:

```
  volume of cell :     1018.18
      direct lattice vectors                 reciprocal lattice vectors
     7.375857511 -0.198259126 -0.589121987     0.135492141 -0.003477671  0.000102194
     0.258039322 10.080376199  0.919138196     0.001483640  0.100556576 -0.015265333
     0.043589955  2.106096402 13.877621882     0.005653543 -0.006807662  0.073073842

 POSITION                                       TOTAL-FORCE (eV/Angst)
 -----------------------------------------------------------------------------------
      4.08927      9.73998     10.16537        -0.021855      0.015126     -0.016394
      3.29259      4.70855      3.60111        -0.014083      0.118335      0.046951
      1.11052      5.64684      4.45139        -0.003772      0.014249     -0.029417
      2.05962     10.72027     11.28387         0.009188      0.004045      0.000226
      6.61663      1.83866      8.79332        -0.009050     -0.025035     -0.006880
      1.56800      2.97381      2.87962        -0.039334     -0.002814      0.007496
      6.03892      3.18147      4.22518        -0.016687     -0.012739     -0.002184
      3.63803      2.34411     10.85230         0.028842      0.002382     -0.007850
      2.39646     10.91132      8.75439         0.002091      0.028613     -0.027009
      3.82093      3.28893      1.64596         0.089001      0.014349     -0.175489
      2.64366      4.57039      6.07468        -0.010162     -0.047110      0.042428
      1.48865      2.20483     12.27575        -0.000367     -0.002935      0.016018
      1.52569      3.07672      9.85927        -0.017358      0.011691     -0.012553
      0.84810      8.08484      3.93759        -0.007620     -0.087462     -0.031868
      6.14539      8.84865      4.34072         0.031988     -0.002875      0.000026
      6.79920      3.80828     10.26048         0.005460     -0.037217     -0.022296
      4.12308      5.26305      9.56049        -0.014367     -0.041607      0.001257
      6.40500      6.17029      2.77277         0.058918      0.001255     -0.028982
      3.36817      6.75566      4.92377         0.025284      0.060404     -0.003080
      1.22425      5.74418     11.37699         0.140549     -0.008608     -0.022556
      7.33956      4.10145      7.77487         0.003314      0.024849     -0.038813
      1.23511      6.51360      2.03755        -0.041607      0.046209      0.084456
      0.39502      7.95912      6.46974         0.005541     -0.049570      0.040595
      6.45789      5.30454     12.21638        -0.036775     -0.000374      0.068041
      6.46794      6.25363      9.83261        -0.084805      0.056075     -0.042212
      5.61942      1.19299      2.83615        -0.004297      0.028307      0.023422
      3.65846      2.26929      3.99375         0.054821     -0.107864      0.068227
      4.41902      7.33717     10.81608        -0.000391     -0.016116      0.000958
      1.76208      8.70081      9.92370        -0.014340     -0.039282     -0.009813
      4.02035      9.56854      3.34002        -0.018624      0.007321      0.000570
      1.05959     10.13591      5.26779         0.002744      0.045837      0.016283
      6.26245      9.06603     11.13132        -0.001081      0.011044     -0.000798
      4.88433      7.38055      8.29068        -0.004677      0.010304     -0.019467
      6.15603      9.64776      1.89569        -0.001187      0.000474      0.013452
      5.30554      1.00096      5.37520         0.003481     -0.018777      0.029943
      4.15586      9.02496     12.62740        -0.000491      0.000858      0.018794
      2.51568      9.98701      9.91273         0.023340     -0.002292      0.041394
      3.02096      3.28901      2.89246        -0.099696     -0.014128      0.042797
      2.64660      5.45743      4.87886         0.001409     -0.006322     -0.039353
      2.17155      2.08632     10.96313        -0.009550     -0.026906      0.011529
      7.35530      3.12438      8.89242        -0.010722      0.011215      0.047548
      0.49023      6.63605      3.31652         0.016865      0.024071     -0.025267
      0.32935      8.83845      5.27110        -0.028066     -0.005345     -0.043943
      7.14375      5.24140     10.89870        -0.058136     -0.020343      0.004479
      4.91828      6.52646      9.50298         0.045284      0.014231      0.020026
      5.48412      9.80992      3.21283         0.007560      0.006986     -0.016213
      5.22302      1.94058      4.22315         0.001723      0.007837     -0.046000
      4.80391      8.82280     11.30608         0.012991      0.006631      0.004181
      6.51479      3.64018      1.49292         0.002072     -0.002981     -0.005678
      1.06708      2.35552      5.72752        -0.007398     -0.004947     -0.005154
      1.73694      6.37053      8.44747        -0.001699      0.000042      0.000710
      6.65386      9.56958      8.33385         0.005305     -0.006903     -0.000820
      6.29886     11.51486     12.84162         0.027779     -0.022724     -0.003179
      3.98642      6.96858      1.73461        -0.021400      0.014002      0.010120
      5.92908      5.58397      5.68890        -0.019516     -0.003072      0.037859
      1.37472      0.45157      1.43354        -0.010204      0.018082     -0.024604
      4.10161      2.89462      8.08123         0.009137      0.015601     -0.006833
      3.63537      4.82231     12.25793         0.010134      0.006781      0.017755
      1.25113      8.23914     12.61048         0.001148     -0.005790     -0.003217
      3.52861      9.10216      6.11852         0.003348     -0.005067      0.000380
 -----------------------------------------------------------------------------------
    total drift:                               -0.000413     -0.002168     -0.021568
```

The levels, in eV, are:

```
on the mesh  k = 0.3333 0.0000 0.5000  highest filled 0.7157  lowest empty 5.7704
on the mesh  k = 0.3333 0.5000 0.5000  highest filled 0.7062  lowest empty 5.7196
```

The gap is 5.7196 − 0.7157 = 5.0039 eV.

The table follows the longest of each kind of bond that the unstrained crystal has, which are the contacts within 1.2 times an atom's nearest distance and under 1 Å longer than the sum of the covalent radii, or else under 1.1 times that sum, counting only a cation's distances to anions. Together, the steps are:

| strain (%) | stress (GPa) | energy (meV/atom) | volume (Å³/atom) | space group | gap on the mesh (eV) | longest K–O (Å) | longest P–O (Å) | longest Rb–O (Å) | longest Tl–O (Å) |
| --- | --- | --- | --- | --- | --- | --- | --- | --- | --- |
| 0.00 | -0.016 | 0.00 | 15.491 | P1 | 5.334 | 3.156 | 1.623 | 3.149 | 2.995 |
| 4.00 | 1.256 | 2.38 | 15.686 | P1 | 5.293 | 3.172 | 1.626 | 3.153 | 3.083 |
| 8.16 | 2.353 | 9.50 | 15.956 | P1 | 5.243 | 3.206 | 1.628 | 3.182 | 3.288 |
| 12.49 | 2.947 | 20.19 | 16.352 | P1 | 5.129 | 3.589 | 1.631 | 3.375 | 3.616 |
| 17.43 | 2.284 | 26.67 | 16.970 | P1 | 5.004 | 5.734 | 1.631 | 5.778 | 5.810 |

At step 4 the atoms were still moving when the relaxation stopped, with a force of 197 meV/Å, so that row is no relaxed state. In the relaxed steps the other five stresses stay within 0.012 GPa of the unstrained cell's. The first step's rise in stress over its strain is 31.8 GPa, where the elastic tensor, calculated separately, gives 30.9 for a very small one. The work of a step is the mean of stress times volume at its two ends, times its logarithmic strain, summed over the components. Up to step 3 that comes to 19.9 meV per atom, against a rise in energy of 20.2.

The stress was at its highest in the last relaxed step, and the next step did not settle, so that stress, 2.95 GPa at a strain of 12.5%, is only a lower bound on this path's strength.

### The shear on (0 0 −1) along [1 0 0]

In Cartesian axes the plane's normal is (0.00, 0.00, -1.00), and the side that it faces slides along (1.00, 0.00, 0.00). Each step adds a strain of 5.3% to the last cell.

Step 1:

```
point 1
DAV:  14    -0.759377302935E+03    0.73963E-06   -0.12805E-05  4600   0.314E-02
   1 F= -.75937730E+03 E0= -.75937730E+03  d E =-.107451E-11
  in kB       4.18448     0.02256   -17.37253    -3.45793   -13.57684    42.63124
  largest force 1880.5 meV/Å
point 2
DAV:  14    -0.759921024083E+03    0.17261E-05   -0.13749E-05  4456   0.164E-02
   1 F= -.75992102E+03 E0= -.75992102E+03  d E =-.383630E-99
  in kB       1.33159    -1.87716     1.56753    -0.97954     0.17000     5.19391
  largest force 281.6 meV/Å
point 3
DAV:  12    -0.759928213210E+03   -0.74069E-06   -0.10259E-05  4136   0.123E-02
   1 F= -.75992821E+03 E0= -.75992821E+03  d E =-.502928E-86
  in kB      -1.74114    -1.56979    -1.75967    -0.03182     0.07422     7.09965
  largest force 54.7 meV/Å
point 4
DAV:  10    -0.759928703479E+03   -0.35610E-06   -0.94144E-06  3848   0.154E-02
   1 F= -.75992870E+03 E0= -.75992870E+03  d E =-.893377E-80
  in kB      -1.70111    -1.55838    -1.72959    -0.00265    -0.18008     7.14187
  largest force 28.0 meV/Å
point 5
DAV:   8    -0.759928822925E+03    0.92771E-06   -0.22737E-05  5368   0.227E-02
   1 F= -.75992882E+03 E0= -.75992882E+03  d E =-.652000E-77
  in kB      -1.52573    -1.66531    -1.59552    -0.05528     0.05520     6.89946
  largest force 10.1 meV/Å
point 6
DAV:   6    -0.759928814816E+03   -0.11034E-05   -0.14814E-05  4352   0.225E-02
   1 F= -.75992881E+03 E0= -.75992881E+03  d E =-.148241E-74
  in kB      -1.52730    -1.53276    -1.51242    -0.00512    -0.03002     6.87061
  largest force 10.5 meV/Å
point 7
DAV:   6    -0.759928812545E+03   -0.13639E-06   -0.71992E-06  3640   0.123E-02
   1 F= -.75992881E+03 E0= -.75992881E+03  d E =-.118167E-72
  in kB      -1.71922    -1.65031    -1.54488    -0.02269    -0.01693     6.89183
  largest force 7.4 meV/Å
```

The last point's cell, positions and forces are:

```
  volume of cell :      934.38
      direct lattice vectors                 reciprocal lattice vectors
     7.643367238 -0.042200508  0.000254378     0.130798756 -0.006124058 -0.005360248
     0.481495471 10.308712079 -0.028383297     0.000535570  0.096961578 -0.006804497
     0.524570176  0.828935170 11.853308601    -0.000001525  0.000232310  0.084348452

 POSITION                                       TOTAL-FORCE (eV/Angst)
 -----------------------------------------------------------------------------------
      4.42949      9.55689      8.38629         0.002011     -0.002118      0.001419
      3.97316      3.94475      2.66323         0.002034      0.002102     -0.000550
      1.75819      4.97388      3.34146        -0.001397     -0.001656     -0.001584
      2.30474     10.61168      9.26674         0.002901     -0.000083      0.002236
      7.07398      1.51236      7.91474         0.001991     -0.000299      0.001334
      2.21242      2.19136      2.12686         0.000762     -0.000197     -0.003703
      6.54525      2.56133      3.77370         0.003397     -0.002952      0.005638
      3.62204      2.02509      9.79417        -0.000388      0.000954     -0.000430
      2.88663     10.64360      6.78409         0.002090      0.003223     -0.000996
      4.53685      2.21511      0.97683         0.002394      0.003396      0.001998
      3.17308      3.96445      5.09084        -0.000776     -0.002396      0.000613
      1.31200      2.09193     10.94439         0.004043      0.000695      0.000279
      1.64486      2.68384      8.48541         0.002569      0.000192      0.000873
      1.54583      7.38415      2.63007        -0.003101     -0.000617     -0.000433
      7.01056      8.35085      3.39075        -0.004309     -0.002201     -0.005263
      7.07447      3.64175      9.14905         0.002993     -0.000232      0.002964
      4.53798      5.04836      8.01735        -0.001412      0.001033     -0.000991
      7.43436      5.58325      2.02281         0.000232     -0.002109      0.001896
      3.99174      6.08758      3.85845        -0.002645      0.001917      0.002165
      1.23654      5.41490      9.65598        -0.001166      0.002707     -0.001873
      7.89358      3.66737      6.72975         0.001482      0.001452     -0.000545
      2.12387      5.68861      0.91942        -0.002897     -0.000255      0.000124
      0.86353      7.39451      5.09395        -0.006775     -0.002352     -0.000923
      6.62656      5.31256     10.92225         0.001695      0.001684     -0.001940
      6.83728      6.05717      8.48320         0.000247     -0.003613     -0.002673
      6.33890      0.42625      2.57935         0.001410     -0.000332      0.000005
      4.22648      1.55121      3.41618         0.000707      0.003445     -0.001569
      4.69388      7.18284      9.22771         0.001414     -0.000752      0.002492
      2.14437      8.49038      8.00882        -0.000845      0.001246     -0.000507
      4.98511      9.02173      2.15382        -0.000051      0.003035     -0.003850
      1.59726      9.53278      3.84238        -0.002847      0.000112      0.002723
      6.50747      8.92746      9.56184        -0.001021      0.000151      0.000544
      5.42885      7.14231      6.78287        -0.001192      0.003518     -0.000476
      7.24865      8.93185      0.91393        -0.002453      0.001389     -0.000231
      5.72929      0.46881      5.05718        -0.004022     -0.004295     -0.001548
      4.27601      8.99102     10.86892         0.002256     -0.000673     -0.000342
      2.88058      9.78458      7.99774         0.001669      0.001209     -0.000351
      3.67845      2.43488      2.17243         0.005566      0.000977     -0.001756
      3.27374      4.78684      3.85609         0.000421     -0.000311     -0.000092
      2.14485      1.81618      9.74515         0.000034      0.001079      0.001230
      7.77968      2.81981      7.94190         0.000971      0.000440     -0.000294
      1.24980      5.88680      2.10619         0.000715     -0.000870     -0.001919
      0.90291      8.21694      3.85778        -0.002588     -0.002599      0.002043
      7.40868      5.12750      9.67212        -0.001072      0.000755      0.001750
      5.31760      6.31815      8.01218         0.000079      0.000248      0.000206
      6.46025      9.21800      2.13926         0.002931      0.000172     -0.000939
      5.77058      1.29466      3.82069        -0.001471     -0.001903      0.002331
      5.03807      8.70994      9.62595        -0.001723      0.000277      0.000702
      7.38053      2.93547      1.12082         0.000945     -0.000359      0.000648
      1.35517      1.81268      4.80677        -0.000900     -0.000427     -0.000285
      2.07129      5.86785      7.00676         0.002074     -0.000831     -0.001186
      7.32513      9.25359      6.94606         0.001473      0.000075      0.000023
      6.14378      1.23892     10.79194         0.002397      0.002378     -0.003609
      4.94627      6.34595      0.99667        -0.002507      0.000180      0.004160
      6.55712      5.20935      4.80638        -0.005270     -0.004739      0.002037
      2.50062      9.78726      1.04548        -0.003587     -0.001104      0.003201
      4.48344      2.36606      7.01434         0.001558      0.002271      0.001198
      3.75267      4.61058     10.75792         0.000301     -0.001116     -0.002878
      1.34082      8.01670     10.67992         0.000931      0.001299     -0.002291
      4.13401      8.69826      4.82161        -0.002275     -0.002223     -0.000806
 -----------------------------------------------------------------------------------
    total drift:                               -0.004395     -0.003919      0.001838
```

The levels, in eV, are:

```
on the mesh  k = 0.0000 0.5000 0.5000  highest filled 1.3559  lowest empty 6.7659
on the mesh  k = 0.3333 0.5000 0.5000  highest filled 1.3331  lowest empty 6.6465
```

The gap is 6.6465 − 1.3559 = 5.2906 eV.

Step 2:

```
point 1
DAV:  16    -0.759043959213E+03    0.76849E-07   -0.75656E-06  3808   0.150E-02
   1 F= -.75904396E+03 E0= -.75904396E+03  d E =-.722565E-87
  in kB       4.21590    -0.31478   -16.75156    -3.36757   -13.12210    50.06706
  largest force 1906.1 meV/Å
point 2
DAV:  16    -0.759598290794E+03   -0.52661E-06   -0.34922E-06  3272   0.119E-02
   1 F= -.75959829E+03 E0= -.75959829E+03  d E =-.438256E-93
  in kB       1.25151    -1.60756     1.87000    -0.83198     0.14423    11.31391
  largest force 317.6 meV/Å
point 3
DAV:  12    -0.759605681994E+03   -0.19216E-05   -0.20820E-05  5280   0.141E-02
   1 F= -.75960568E+03 E0= -.75960568E+03  d E =-.108882E-88
  in kB      -1.93346    -1.39793    -1.36982    -0.04218    -0.09293    14.26118
  largest force 68.0 meV/Å
point 4
DAV:  11    -0.759607703594E+03    0.57189E-07   -0.29726E-06  3304   0.996E-03
   1 F= -.75960770E+03 E0= -.75960770E+03  d E =-.630924E-85
  in kB      -2.44789    -1.81711    -2.39635    -0.02032     0.14853    14.17341
  largest force 64.2 meV/Å
point 5
DAV:  11    -0.759605566437E+03    0.57303E-06   -0.47427E-06  3376   0.154E-02
   1 F= -.75960557E+03 E0= -.75960557E+03  d E =-.104296E-83
  in kB      -2.29679    -1.97797    -2.31717    -0.15308     0.35970    13.35792
  largest force 97.6 meV/Å
point 6
DAV:  12    -0.759608111633E+03   -0.13820E-06   -0.18675E-06  3136   0.796E-03
   1 F= -.75960811E+03 E0= -.75960811E+03  d E =-.115719E-82
  in kB      -1.54341    -1.58538    -1.22041    -0.11426    -0.05901    13.42252
  largest force 24.2 meV/Å
point 7
DAV:   8    -0.759608331193E+03   -0.21145E-05   -0.23198E-05  5744   0.193E-02
   1 F= -.75960833E+03 E0= -.75960833E+03  d E =-.168143E-81
  in kB      -1.72645    -1.60216    -1.56241    -0.05796    -0.02142    13.55293
  largest force 12.6 meV/Å
point 8
DAV:   9    -0.759608264446E+03    0.56136E-06   -0.43277E-06  3024   0.183E-02
   1 F= -.75960826E+03 E0= -.75960826E+03  d E =-.192073E-80
  in kB      -1.73739    -1.64982    -1.74642    -0.02386    -0.02028    13.64567
  largest force 11.0 meV/Å
point 9
DAV:   7    -0.759608267617E+03   -0.53768E-06   -0.60248E-06  3376   0.168E-02
   1 F= -.75960827E+03 E0= -.75960827E+03  d E =-.221332E-79
  in kB      -1.66672    -1.64334    -1.65177    -0.02974    -0.03589    13.60169
  largest force 4.7 meV/Å
```

The last point's cell, positions and forces are:

```
  volume of cell :      939.29
      direct lattice vectors                 reciprocal lattice vectors
     7.683653608 -0.086187299  0.000353405     0.130085768 -0.005400499  0.001593235
     0.425837162 10.242027247 -0.052281528     0.001094606  0.097558174 -0.006510890
    -0.112969737  0.797194620 11.926049052     0.000000944  0.000427836  0.083821476

 POSITION                                       TOTAL-FORCE (eV/Angst)
 -----------------------------------------------------------------------------------
      3.93123      9.44965      8.40853        -0.000285     -0.000839     -0.000395
      3.79155      3.91542      2.71048        -0.001264      0.000933     -0.000440
      1.55153      4.92528      3.34891         0.000551      0.000281      0.001022
      1.79789     10.49332      9.28942        -0.000389     -0.001018     -0.000927
      6.64460      1.41593      7.95976        -0.000499      0.000803      0.000383
      2.06839      2.14102      2.13126        -0.000902     -0.000758      0.001505
      6.38757      2.54799      3.76427        -0.000323     -0.001677     -0.000438
      3.13013      2.00446      9.86874         0.000474     -0.000991     -0.001238
      2.36730     10.49761      6.80431        -0.000220      0.000647     -0.000772
      4.40916      2.21983      1.00601        -0.001464     -0.000675      0.001280
      2.94127      3.93764      5.12243         0.001208     -0.000516      0.003558
      0.79503      2.02846     10.97809         0.001229     -0.000243     -0.000993
      1.17407      2.63274      8.52947         0.000932     -0.000654      0.000543
      1.34243      7.33985      2.64775        -0.001050      0.000693     -0.002017
      6.83776      8.26309      3.39627        -0.000739      0.002122      0.001114
      6.63224      3.54087      9.17699        -0.000515     -0.001170      0.000230
      4.09567      4.92634      8.07042         0.000213      0.001743     -0.000649
      7.28771      5.49499      2.01573         0.000520     -0.000022      0.001968
      3.76831      6.06101      3.88469        -0.000297     -0.000228     -0.002573
      0.72455      5.37105      9.72520         0.001397     -0.000039      0.000385
      7.48137      3.56779      6.76635        -0.000195      0.000883     -0.000955
      1.95553      5.65401      0.93958        -0.000826     -0.000513      0.000058
      0.63994      7.36779      5.10670         0.000642     -0.000034     -0.000195
      6.13325      5.18362     10.96172         0.001838     -0.000135     -0.002438
      6.38256      5.96050      8.53645         0.000228     -0.000947      0.000788
      6.19890      0.40220      2.59853        -0.000486      0.000320     -0.000298
      4.07575      1.51649      3.42994         0.000902      0.001195      0.002538
      4.22192      7.07684      9.24404        -0.000065     -0.001234     -0.000471
      1.65249      8.35704      8.07277         0.000668      0.001904     -0.000378
      4.81835      8.90256      2.14790        -0.000714      0.000785      0.000641
      1.38665      9.49275      3.82681         0.001676     -0.000831     -0.000254
      6.01194      8.84314      9.58029         0.000194     -0.000160     -0.000006
      4.98790      7.00845      6.80773         0.000448     -0.001192      0.002119
      7.09777      8.84266      0.92254        -0.001271     -0.000100      0.000486
      5.58953      0.46391      5.07627         0.001313      0.000768      0.000741
      3.77427      8.87964     10.88826         0.000165     -0.000025     -0.000438
      2.37912      9.65618      8.02867        -0.001046     -0.001308      0.001050
      3.52906      2.40889      2.19273         0.000447      0.000687     -0.002154
      3.05927      4.75539      3.88482         0.001839      0.001869     -0.001903
      1.65752      1.76576      9.79688        -0.000995      0.000364      0.001168
      7.35414      2.72060      7.97824        -0.000132     -0.000469      0.000720
      1.06063      5.84725      2.11151        -0.000760     -0.000436     -0.001486
      0.68729      8.18035      3.86327        -0.000077     -0.000227     -0.000570
      6.93911      5.02013      9.72371        -0.003268      0.000096      0.002410
      4.86725      6.20162      8.04815        -0.000711      0.000257     -0.001577
      6.29014      9.12160      2.13661         0.001319     -0.000248     -0.001045
      5.62165      1.27701      3.83242         0.000642      0.001032      0.000046
      4.54502      8.60623      9.64922        -0.000529     -0.000618      0.001639
      7.33094      2.85756      1.14818         0.001753     -0.001189     -0.002165
      1.10430      1.80609      4.82686         0.000573      0.002974      0.003552
      1.66290      5.77566      7.06035        -0.000334     -0.000279     -0.001763
      6.92498      9.11165      6.96658         0.001404     -0.001654     -0.002545
      5.62085      1.21585     10.86113        -0.001244      0.000646      0.002541
      4.82838      6.23151      0.99247        -0.000981     -0.002812     -0.000584
      6.32645      5.17999      4.79689        -0.000691      0.002389      0.002376
      2.38179      9.65995      1.02268         0.000534     -0.002217     -0.001546
      4.09532      2.27974      7.06538         0.002164     -0.000105      0.001996
      3.19019      4.55265     10.79636        -0.001415      0.001343     -0.001261
      0.72934      7.95733     10.70402         0.000158      0.000724     -0.000546
      3.87861      8.64902      4.81471        -0.001745      0.000104     -0.001834
 -----------------------------------------------------------------------------------
    total drift:                                0.005754     -0.001560     -0.001550
```

The levels, in eV, are:

```
on the mesh  k = 0.0000 0.5000 0.5000  highest filled 1.3048  lowest empty 6.7176
on the mesh  k = 0.3333 0.5000 0.5000  highest filled 1.2760  lowest empty 6.5673
```

The gap is 6.5673 − 1.3048 = 5.2625 eV.

Step 3:

```
point 1
DAV:  18    -0.758506015790E+03   -0.12586E-05   -0.28971E-05  5528   0.202E-02
   1 F= -.75850602E+03 E0= -.75850602E+03  d E =-.824414-103
  in kB       4.47029    -0.50640   -15.97602    -3.51535   -12.45401    56.92431
  largest force 1927.7 meV/Å
point 2
DAV:  22    -0.759090106533E+03    0.26215E-05   -0.14940E-05  3880   0.152E-02
   1 F= -.75909011E+03 E0= -.75909011E+03  d E =-.248103E-90
  in kB       1.57316    -1.24811     2.82999    -1.21193     0.20875    16.10881
  largest force 324.6 meV/Å
point 3
DAV:  27    -0.759100546597E+03   -0.17697E-06   -0.21111E-06  2560   0.105E-02
   1 F= -.75910055E+03 E0= -.75910055E+03  d E =-.611260E-77
  in kB      -1.90692    -1.54999    -0.70481     0.18252     0.29878    18.00162
  largest force 92.7 meV/Å
point 4
DAV:  18    -0.759108641440E+03    0.11755E-05   -0.29924E-06  3072   0.917E-03
   1 F= -.75910864E+03 E0= -.75910864E+03  d E =-.298133E-70
  in kB      -3.35283    -1.48599    -3.44547     0.41134     0.10353    18.84176
  largest force 185.2 meV/Å
point 5
DAV:  12    -0.759113717889E+03   -0.79228E-07   -0.17583E-05  5040   0.172E-02
   1 F= -.75911372E+03 E0= -.75911372E+03  d E =-.366023E-67
  in kB      -1.74665    -1.63449    -1.94483    -0.03572    -0.10334    17.30545
  largest force 57.9 meV/Å
point 6
DAV:  14    -0.759117453439E+03   -0.11883E-05   -0.26221E-05  5616   0.163E-02
   1 F= -.75911745E+03 E0= -.75911745E+03  d E =-.120500E-68
  in kB      -0.83155    -1.54317    -0.54096    -0.15206    -0.00579    15.98774
  largest force 92.9 meV/Å
point 7
DAV:  17    -0.759121039320E+03    0.23500E-05   -0.22788E-05  5224   0.199E-02
   1 F= -.75912104E+03 E0= -.75912104E+03  d E =-.592118E-66
  in kB      -1.21972    -1.43871    -0.76127     0.03903     0.10565    15.29849
  largest force 39.7 meV/Å
point 8
DAV:  13    -0.759122230354E+03   -0.11049E-05   -0.14223E-05  4048   0.157E-02
   1 F= -.75912223E+03 E0= -.75912223E+03  d E =-.162235E-64
  in kB      -1.48830    -1.50235    -1.44311     0.13274    -0.12003    15.74468
  largest force 24.6 meV/Å
point 9
DAV:  31    -0.759078049132E+03   -0.15896E-05   -0.16436E-05  2920   0.240E-02
   1 F= -.75907805E+03 E0= -.75907805E+03  d E =-.828668E-84
  in kB      -4.69536    -4.01827    -5.79086    -0.12732    -0.88997    17.29210
  largest force 291.4 meV/Å
point 10
DAV:  17    -0.759120970364E+03    0.26214E-05   -0.73879E-06  3632   0.183E-02
   1 F= -.75912097E+03 E0= -.75912097E+03  d E =-.131571E-74
  in kB      -1.49059    -1.50461    -1.71841     0.11697    -0.15455    15.84544
  largest force 26.6 meV/Å
point 11
DAV:  12    -0.759122505946E+03    0.19505E-05   -0.84643E-06  3680   0.165E-02
   1 F= -.75912251E+03 E0= -.75912251E+03  d E =-.473803E-69
  in kB      -1.66354    -1.82642    -1.82519     0.01702    -0.20858    15.47505
  largest force 27.4 meV/Å
point 12
DAV:  15    -0.759125998075E+03    0.71251E-06   -0.70742E-06  3600   0.157E-02
   1 F= -.75912600E+03 E0= -.75912600E+03  d E =-.269896E-66
  in kB      -1.78210    -1.94264    -1.39645    -0.09433     0.23291    14.05343
  largest force 50.4 meV/Å
point 13
DAV:  12    -0.759123727608E+03    0.87776E-06   -0.19792E-05  5008   0.245E-02
   1 F= -.75912373E+03 E0= -.75912373E+03  d E =-.605684E-68
  in kB      -1.75815    -1.78344    -1.66818     0.02965    -0.04969    15.17927
  largest force 13.3 meV/Å
point 14
DAV:  11    -0.759124346729E+03    0.20785E-05   -0.19323E-05  4816   0.176E-02
   1 F= -.75912435E+03 E0= -.75912435E+03  d E =-.915099E-68
  in kB      -1.77342    -1.57321    -1.38723     0.05342     0.12348    14.81790
  largest force 24.2 meV/Å
point 15
DAV:  18    -0.759123627864E+03    0.28649E-05   -0.19174E-05  4512   0.270E-02
   1 F= -.75912363E+03 E0= -.75912363E+03  d E =-.355631E-67
  in kB      -1.43000    -1.25387    -0.90203     0.09652     0.36549    14.34167
  largest force 58.8 meV/Å
point 16
DAV:  11    -0.759124738963E+03   -0.29224E-05   -0.10528E-05  3896   0.130E-02
   1 F= -.75912474E+03 E0= -.75912474E+03  d E =-.391015E-66
  in kB      -1.55047    -1.44793    -1.20451     0.07139     0.17335    14.61370
  largest force 36.3 meV/Å
point 17
DAV:   8    -0.759124799216E+03   -0.12987E-05   -0.21125E-05  5240   0.222E-02
   1 F= -.75912480E+03 E0= -.75912480E+03  d E =-.126172E-65
  in kB      -1.48812    -1.40287    -1.23296     0.06150     0.11844    14.70453
  largest force 27.9 meV/Å
point 18
DAV:   8    -0.759124992187E+03    0.11131E-05   -0.11259E-05  3864   0.164E-02
   1 F= -.75912499E+03 E0= -.75912499E+03  d E =-.126882E-64
  in kB      -1.54231    -1.52080    -1.35178     0.04742     0.03951    14.69765
  largest force 15.4 meV/Å
```

The last point's cell, positions and forces are:

```
  volume of cell :      955.31
      direct lattice vectors                 reciprocal lattice vectors
     7.692849213 -0.156677159 -0.000571526     0.129903683 -0.004310515  0.008410153
     0.334675086 10.199233821  0.058075124     0.001995849  0.098023066 -0.007372031
    -0.757186589  0.930887508 12.172659262    -0.000003423 -0.000467865  0.082186884

 POSITION                                       TOTAL-FORCE (eV/Angst)
 -----------------------------------------------------------------------------------
      3.49096      9.42225      8.63224         0.001154      0.001589     -0.001365
      3.48941      3.95933      2.89079         0.001558     -0.000723     -0.002357
      1.23582      4.97099      3.49183         0.001363     -0.006220     -0.002127
      1.36459     10.48955      9.49412        -0.003322     -0.001257     -0.002043
      6.30244      1.38847      8.07723        -0.000386     -0.002293      0.001261
      1.79484      2.18637      2.23076        -0.002706     -0.001013     -0.000719
      6.07981      2.58273      3.93607        -0.001522     -0.000416      0.002318
      2.74931      2.06606     10.03148         0.001455     -0.003369     -0.004190
      1.95155     10.49416      7.01733        -0.000423      0.002282     -0.005078
      4.16484      2.31909      1.15852        -0.000057      0.000697     -0.003880
      2.59407      3.97107      5.28393         0.002881      0.003566      0.002178
      0.39334      2.01224     11.09981        -0.003804      0.003518      0.007861
      0.80505      2.68979      8.67804        -0.002108      0.002739      0.003788
      1.02202      7.40232      2.84467         0.001163      0.005866      0.005193
      6.51726      8.25623      3.57733         0.002358     -0.001941      0.000741
      6.24953      3.48666      9.32993        -0.000591     -0.007123     -0.005445
      3.67562      4.88411      8.25078         0.003094      0.006421      0.003737
      7.00717      5.48947      2.13642        -0.005338     -0.000713      0.004912
      3.44613      6.09778      4.06574        -0.003074     -0.001752     -0.001845
      0.25461      5.42181     10.00264         0.007549      0.002245     -0.001325
      7.11451      3.57570      6.93048        -0.002770     -0.006475      0.008089
      1.69370      5.76289      1.11516        -0.000193     -0.006311     -0.009111
      0.29790      7.41978      5.29481         0.001555     -0.000825     -0.000320
      5.63426      5.02769     11.16178        -0.005668      0.003699      0.013845
      5.94538      5.92153      8.78113         0.003677      0.006401      0.002803
      5.93769      0.46026      2.73146         0.000347      0.001824      0.001673
      3.78350      1.53983      3.54740        -0.001186      0.002498     -0.001021
      3.76164      7.03153      9.42114        -0.002501     -0.002211      0.000010
      1.20249      8.36010      8.27925         0.003001      0.000080      0.000296
      4.52071      8.88784      2.29827        -0.002748      0.001275      0.002102
      1.05513      9.54914      4.02570         0.000075     -0.001085     -0.001799
      5.53503      8.79548      9.84705         0.001156     -0.002367      0.000367
      4.59961      6.96788      7.01145         0.001105     -0.000682     -0.006193
      6.84017      8.91483      1.13452         0.007213      0.000900     -0.009476
      5.28664      0.46497      5.19471        -0.002417      0.008861     -0.006045
      3.25307      8.79453     11.09043        -0.003601      0.000704      0.009742
      1.94577      9.65046      8.23986         0.002077     -0.004041      0.003174
      3.25106      2.46702      2.32576         0.000782      0.000009      0.006895
      2.73289      4.79453      4.05223        -0.003791      0.003267      0.003103
      1.28269      1.79348      9.93284         0.007286      0.000298     -0.008419
      6.99465      2.70116      8.12388         0.006290      0.006084     -0.010202
      0.76663      5.92368      2.26560        -0.006668      0.002394      0.008232
      0.35221      8.23859      4.05543        -0.002584      0.003610      0.002602
      6.48881      4.94756      9.94854         0.004178      0.000442     -0.009613
      4.44760      6.15924      8.24781        -0.002685     -0.005631     -0.003752
      5.98631      9.14276      2.32560        -0.005941     -0.001380      0.009229
      5.32484      1.30355      3.96837         0.000029     -0.006620      0.011201
      4.06760      8.54936      9.87455         0.007057      0.000537     -0.010420
      7.05262      2.86708      1.34828        -0.000649      0.000596     -0.000353
      0.78447      1.86301      4.96038        -0.000892      0.000998      0.000895
      1.26274      5.80886      7.27009         0.000618     -0.002248     -0.000652
      6.49501      9.06382      7.20285         0.000036     -0.000780      0.000018
      5.22072      1.21165     10.96428         0.001343     -0.003309      0.002945
      4.55114      6.23346      1.17467        -0.003239      0.004560     -0.001723
      5.99578      5.19769      4.95475         0.000263      0.000975     -0.001525
      2.10213      9.66958      1.22891        -0.004056     -0.002949      0.002290
      3.74197      2.31336      7.21217         0.005070     -0.002748     -0.004654
      2.71342      4.57116     11.01400        -0.000623     -0.002239     -0.003546
      0.25023      7.98918     10.91494         0.001675     -0.002292     -0.004500
      3.52336      8.65103      5.01281        -0.001868      0.002078      0.002200
 -----------------------------------------------------------------------------------
    total drift:                                0.002896      0.006213      0.002745
```

The levels, in eV, are:

```
on the mesh  k = 0.0000 0.5000 0.5000  highest filled 1.1748  lowest empty 6.5524
on the mesh  k = 0.3333 0.5000 0.5000  highest filled 1.1565  lowest empty 6.4142
```

The gap is 6.4142 − 1.1748 = 5.2394 eV.

Step 4:

```
point 1
DAV:  17    -0.757974976149E+03    0.73626E-06   -0.77679E-06  3792   0.157E-02
   1 F= -.75797498E+03 E0= -.75797498E+03  d E =-.510177E-81
  in kB       5.38155    -0.04263   -15.98528    -3.55605   -10.88728    57.61203
  largest force 1982.3 meV/Å
point 2
DAV:  16    -0.758638220205E+03    0.25302E-05   -0.41370E-06  3288   0.174E-02
   1 F= -.75863822E+03 E0= -.75863822E+03  d E =-.434128E-77
  in kB       1.78560    -1.65430     4.16200    -1.33718     0.31490    14.83008
  largest force 332.0 meV/Å
point 3
DAV:  21    -0.758714098426E+03   -0.48186E-06   -0.49696E-06  3496   0.123E-02
   1 F= -.75871410E+03 E0= -.75871410E+03  d E =-.266194E-65
  in kB      -2.08476    -1.75592    -0.08797     0.09456     0.77799    13.33318
  largest force 75.5 meV/Å
point 4
DAV:  19    -0.758765448204E+03    0.17729E-05   -0.32266E-06  3464   0.110E-02
   1 F= -.75876545E+03 E0= -.75876545E+03  d E =-.482630E-58
  in kB      -4.09596    -1.99801    -3.74664     1.04063     1.03303    12.67827
  largest force 199.9 meV/Å
point 5
DAV:  19    -0.758819174298E+03   -0.74637E-07   -0.24015E-06  3064   0.943E-03
   1 F= -.75881917E+03 E0= -.75881917E+03  d E =-.234978E-55
  in kB      -3.37403    -2.12710    -3.81373     0.87471     0.95454    10.94603
  largest force 128.5 meV/Å
point 6
DAV:  17    -0.758867353944E+03   -0.25410E-05   -0.23991E-05  5400   0.211E-02
   1 F= -.75886735E+03 E0= -.75886735E+03  d E =-.971482E-51
  in kB      -0.87128    -1.67675    -1.26745     0.39185     1.05325     9.03947
  largest force 141.9 meV/Å
point 7
DAV:  15    -0.758903579491E+03   -0.24858E-06   -0.76702E-06  3936   0.122E-02
   1 F= -.75890358E+03 E0= -.75890358E+03  d E =-.431084E-36
  in kB      -0.58606    -1.94766    -0.83482    -0.12937     0.55857     8.16855
  largest force 116.7 meV/Å
point 8
DAV:  13    -0.758935352907E+03    0.84339E-06   -0.26171E-05  4392   0.226E-02
   1 F= -.75893535E+03 E0= -.75893535E+03  d E =-.282639E-37
  in kB      -0.04682    -1.98864    -0.04709    -0.52270    -0.18521     7.86291
  largest force 156.3 meV/Å
point 9
DAV:  29    -0.758966244977E+03   -0.10075E-04   -0.36010E-05  3392   0.355E-02
   1 F= -.75896624E+03 E0= -.75896624E+03  d E =-.165645E-64
  in kB      -2.15101    -2.04043    -1.87236     0.11551     0.26910     6.77232
  largest force 87.8 meV/Å
point 10
DAV:  14    -0.759000718449E+03    0.75136E-06   -0.21930E-05  4672   0.192E-02
   1 F= -.75900072E+03 E0= -.75900072E+03  d E =-.204318E-55
  in kB      -2.79059    -0.81914    -2.62679     1.09715     1.02776     6.54432
  largest force 152.8 meV/Å
point 11
DAV:  27    -0.759041226717E+03    0.21305E-05   -0.75326E-06  3384   0.153E-02
   1 F= -.75904123E+03 E0= -.75904123E+03  d E =-.223335E-44
  in kB      -3.24754    -1.03482    -3.12980     1.13041     1.29706     5.90441
  largest force 138.5 meV/Å
point 12
DAV:  17    -0.759096369233E+03    0.14448E-05   -0.48998E-06  3208   0.114E-02
   1 F= -.75909637E+03 E0= -.75909637E+03  d E =-.638551E-37
  in kB      -2.49998    -0.73138    -1.92925     1.01766     1.33187     5.06628
  largest force 225.1 meV/Å
point 13
DAV:  20    -0.759158711063E+03   -0.34925E-08   -0.93123E-06  3512   0.123E-02
   1 F= -.75915871E+03 E0= -.75915871E+03  d E =-.301003E-32
  in kB      -1.63146    -1.85007    -1.65916     0.03960     0.70362     4.34283
  largest force 195.6 meV/Å
point 14
DAV:  15    -0.759249271132E+03    0.11717E-06   -0.11829E-05  3752   0.137E-02
   1 F= -.75924927E+03 E0= -.75924927E+03  d E =-.317421E-27
  in kB      -0.84418    -2.37610    -1.88020    -0.54241     0.22979     4.25631
  largest force 252.7 meV/Å
point 15
DAV:  16    -0.759372208198E+03   -0.37184E-06   -0.64346E-06  3488   0.141E-02
   1 F= -.75937221E+03 E0= -.75937221E+03  d E =-.186360E-33
  in kB      -1.07193    -1.92226    -2.11302     0.17332     0.64482     3.53562
  largest force 185.8 meV/Å
point 16
DAV:  22    -0.759507032846E+03   -0.20683E-06   -0.33332E-06  2888   0.111E-02
   1 F= -.75950703E+03 E0= -.75950703E+03  d E =-.424734E-40
  in kB      -2.56219    -3.40188    -3.39496     0.22756     0.81736     2.65852
  largest force 164.0 meV/Å
point 17
DAV:  19    -0.759652213483E+03    0.64155E-06   -0.12102E-05  3688   0.240E-02
   1 F= -.75965221E+03 E0= -.75965221E+03  d E =-.122049E-46
  in kB      -2.04392    -1.50548    -2.86002     0.67452     0.68850     2.18121
  largest force 181.8 meV/Å
point 18
DAV:  22    -0.759799140497E+03   -0.52000E-06   -0.11768E-05  3488   0.162E-02
   1 F= -.75979914E+03 E0= -.75979914E+03  d E =-.163941E-47
  in kB      -1.28339    -0.67579    -2.80991     0.60042     0.93645     2.06800
  largest force 238.6 meV/Å
```

The last point's cell, positions and forces are:

```
  volume of cell :      938.29
      direct lattice vectors                 reciprocal lattice vectors
     7.606973807 -0.054816885 -0.021035042     0.131444172 -0.008185631  0.016215102
     0.462747674 10.194628327  1.395241220     0.000670638  0.100829869 -0.020235482
    -1.378648416  2.505890465 12.440723253     0.000147036 -0.011322025  0.082678028

 POSITION                                       TOTAL-FORCE (eV/Angst)
 -----------------------------------------------------------------------------------
      3.53636     10.02091      9.85978         0.027667     -0.027202      0.009758
      2.93343      5.11740      3.53531        -0.004937      0.166711      0.104540
      0.68977      6.01290      4.28530         0.010079     -0.054884      0.030432
      1.42933     10.96459     10.88779         0.013133      0.012764      0.056944
      6.14456      2.11728      8.38537         0.038177     -0.004254      0.008532
      1.20128      3.46888      2.69461        -0.223162     -0.043141     -0.038700
      5.53824      3.56855      4.36720         0.013979      0.073570     -0.021272
      2.80578      2.40704     10.14564         0.035392     -0.006375     -0.007627
      1.97359     11.31140      8.42838         0.026945     -0.026344      0.011644
      3.53523      3.71766      1.58644        -0.028049      0.056180     -0.106532
      2.08661      4.79246      5.92317        -0.047630      0.033946     -0.009661
      1.02684     12.47123     12.81681         0.052774     -0.071166     -0.048521
      0.75212      3.24521      9.07026         0.083158     -0.004935     -0.016063
      0.49221      8.48597      3.90773        -0.047438      0.125793      0.062059
      5.93799      9.34852      4.78612        -0.076676     -0.014417     -0.011179
      6.15944      4.05492      9.92679         0.030393     -0.008435     -0.022956
      3.58711      5.59013      8.94318         0.106612      0.165060      0.027041
      6.32200      6.78303      3.04017        -0.002830     -0.006070      0.098177
      2.89671      7.07315      5.01626        -0.083816     -0.106137      0.010736
      0.33933      5.79103     10.64119         0.013771     -0.020318      0.034043
      6.88363      4.43295      7.50551         0.030918      0.009018     -0.023253
      1.02407      7.05115      1.96406         0.045659      0.009057     -0.037245
     -0.16205      8.19501      6.36492        -0.011598      0.009232     -0.013954
      5.69045      5.53259     11.87609         0.154397     -0.021550     -0.179255
      5.89809      6.53078      9.52686        -0.103302     -0.007888     -0.052721
      5.30640      1.62457      2.87693        -0.039524      0.060714      0.012557
      3.21142      2.64053      3.87266        -0.027153     -0.001832      0.026609
      3.76528      7.56858     10.39642         0.008061     -0.101023     -0.057447
      1.23485      9.02289      9.38299         0.045623      0.041233     -0.036422
      3.90946     10.19187      3.66513        -0.184764      0.021218     -0.002684
      0.56316     10.47170      5.38675        -0.041152     -0.075182      0.022419
      5.61782      9.22235     10.93778         0.025561     -0.023947     -0.013808
      4.48434      7.80832      7.95469         0.040103     -0.024161      0.044184
      6.16372     10.24308      2.40827        -0.016386      0.037333     -0.042280
      4.72222      1.32795      5.34123        -0.051706     -0.019229     -0.005957
      3.39526      9.16401     12.26115         0.125137     -0.098763     -0.109342
      1.98468     10.30502      9.52185        -0.021186     -0.116048      0.123032
      2.66083      3.71867      2.78646         0.218110      0.000583      0.045270
      2.19356      5.77785      4.81673         0.103727      0.100610     -0.184748
      1.32950      2.19608     10.15167        -0.059062     -0.096189      0.127546
     -0.77331      3.47380      8.60537        -0.092869     -0.048775      0.088930
      0.17542      7.07942      3.18257        -0.115828      0.119683     -0.104227
      7.47256      9.10846      5.21909         0.105089      0.053991     -0.160038
      6.47632      5.48046     10.60738        -0.182491     -0.010369      0.153309
      4.37636      6.85106      9.08201         0.043064     -0.179804      0.142843
      5.38251     10.37826      3.66207         0.179998      0.064315     -0.058709
      4.75219      2.31599      4.23152        -0.048364      0.007294     -0.015768
      4.14498      9.02014     10.98733        -0.155943      0.012256      0.159300
      6.30761      4.24994      1.80819        -0.049536      0.093982     -0.091116
      0.35479      2.72104      5.30528        -0.026208      0.045596     -0.018063
      1.11580      6.53156      8.03783         0.015628     -0.011502      0.031490
      6.38145      9.87200      8.39552         0.012831     -0.010413      0.060623
      5.79115     11.57963     12.53571         0.005733     -0.067937      0.035819
      3.78090      7.71594      2.18984         0.020262      0.074871     -0.046876
      5.49454      6.06318      5.76036        -0.018623      0.032111     -0.046899
      0.94141      0.99922      1.30233        -0.009814      0.026817     -0.045935
      3.57667      3.09231      7.53892         0.024288     -0.041840     -0.000454
      2.86935      4.84650     11.57816         0.025059     -0.091357      0.083512
      0.47413      8.23396     11.96615         0.088905     -0.039359      0.038281
      3.10339      9.53729      6.27301        -0.000185      0.026909     -0.019919
 -----------------------------------------------------------------------------------
    total drift:                               -0.003396      0.004281     -0.004307
```

The levels, in eV, are:

```
on the mesh  k = 0.0000 0.5000 0.5000  highest filled 1.3723  lowest empty 6.7133
on the mesh  k = 0.3333 0.5000 0.5000  highest filled 1.3718  lowest empty 6.5507
```

The gap is 6.5507 − 1.3723 = 5.1784 eV.

The table follows the longest of each kind of bond that the unstrained crystal has, which are the contacts within 1.2 times an atom's nearest distance and under 1 Å longer than the sum of the covalent radii, or else under 1.1 times that sum, counting only a cation's distances to anions. Together, the steps are:

| strain (%) | stress (GPa) | energy (meV/atom) | volume (Å³/atom) | space group | gap on the mesh (eV) | longest K–O (Å) | longest P–O (Å) | longest Rb–O (Å) | longest Tl–O (Å) |
| --- | --- | --- | --- | --- | --- | --- | --- | --- | --- |
| 0.00 | 0.000 | 0.00 | 15.491 | P1 | 5.334 | 3.156 | 1.623 | 3.149 | 2.995 |
| 5.38 | 0.689 | 1.78 | 15.573 | P1 | 5.291 | 3.248 | 1.622 | 3.211 | 3.098 |
| 10.79 | 1.360 | 7.12 | 15.655 | P1 | 5.263 | 3.340 | 1.622 | 3.267 | 3.187 |
| 16.18 | 1.470 | 15.18 | 15.922 | P1 | 5.239 | 3.584 | 1.624 | 3.612 | 3.638 |
| 21.42 | 0.207 | 3.94 | 15.638 | P1 | 5.178 | 6.260 | 1.631 | 6.466 | 6.370 |

At step 4 the atoms were still moving when the relaxation stopped, with a force of 239 meV/Å, so that row is no relaxed state. In the relaxed steps the other five stresses stay within 0.019 GPa of the unstrained cell's. The first step's rise in stress over its strain is 12.8 GPa, where the elastic tensor, calculated separately, gives 12.7 for a very small one. The work of a step is the mean of stress times volume at its two ends, times its logarithmic strain, summed over the components. Up to step 3 that comes to 14.4 meV per atom, against a rise in energy of 15.2.

The stress was at its highest in the last relaxed step, and the next step did not settle, so that stress, 1.47 GPa at a strain of 16.2%, is only a lower bound on this path's strength.

### All the loads

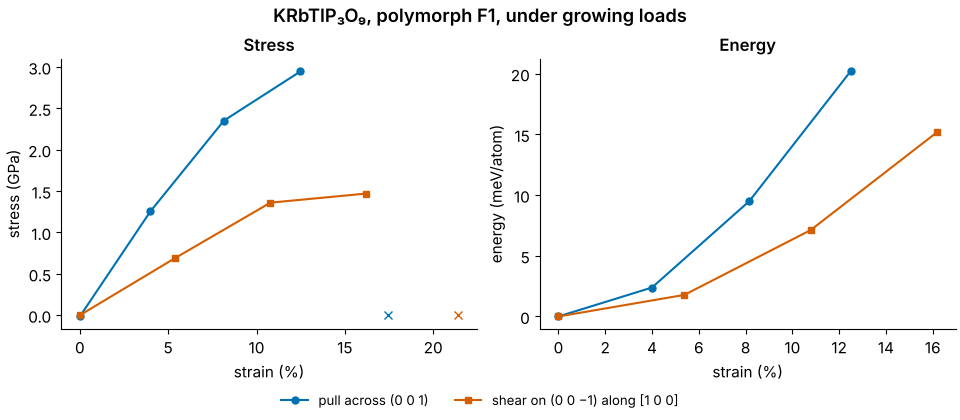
The stress (left) and the energy (right) of polymorph F1 along each load, with the other strains and the atoms relaxed at every step. A curve that ends without a peak gives only a lower bound on its strength. A cross at zero stress marks the strain of a further step, which isn't drawn since its atoms didn't settle.

In the pull across (0 0 1), the atoms were still moving when the last step stopped, with a force of 197 meV/Å. By then the volume had changed by +3.8% in that step, so the structure may have been changing into another. In the shear on (0 0 −1) along [1 0 0], the atoms were still moving when the last step stopped, with a force of 239 meV/Å. By then one Rb–O contact had come from 6.61 Å at rest to a bond's 3.14, so the structure may have been changing into another. These strengths are for a perfect crystal at 0 K, with its symmetry kept, and along these loads alone. The weakest direction may be another, and vibrations and flaws would lower them all. Their ranges come from the steps' size alone, and leave out the k-mesh and the functional's error.
